# Simulated properties of Sr3Sn2Mo7O28, polymorph F1 (part 1 of 4)

The nominal charges in Sr3Sn2Mo7O28 are Sr +2, Sn +4, Mo +6 and O -2. A structure search gave the polymorphs and their orderings their names. “The learned potential” is the interatomic potential of that search. PET-MAD and PET-OMat are open learned potentials, and are named wherever they're used. These logs supplement a report on the compound, whose other calculations supply the inputs that aren't derived here.

F1-1, one ordering of polymorph F1, as relaxed in r²SCAN+rVV10 with no U, in fractional coordinates:
P1; a 7.419, b 7.441, c 10.093, α 110.0, β 90.1, γ 100.1
Sr 0.114 0.664 0.844
Sr 0.350 0.574 0.165
Sr 0.844 0.944 0.162
Sn 0.563 0.102 0.786
Sn 0.680 0.315 0.504
Mo 0.209 0.800 0.503
Mo 0.170 0.302 0.518
Mo 0.572 0.616 0.804
Mo 0.786 0.401 0.150
Mo 0.326 0.056 0.219
Mo 0.716 0.816 0.501
Mo 0.067 0.103 0.807
O 0.514 0.935 0.190
O 0.554 0.646 0.380
O 0.725 0.028 0.444
O 0.705 0.607 0.152
O 0.416 0.235 0.424
O 0.319 0.485 0.657
O 0.994 0.035 0.948
O 0.140 0.106 0.586
O 0.420 0.548 0.919
O 0.689 0.215 0.987
O 0.444 0.908 0.591
O 0.246 0.862 0.350
O 0.612 0.325 0.708
O 0.499 0.846 0.832
O 0.381 0.238 0.148
O 0.105 0.160 0.326
O 0.211 0.553 0.432
O 0.019 0.450 0.138
O 0.922 0.743 0.434
O 0.792 0.996 0.700
O 0.783 0.685 0.902
O 0.673 0.606 0.609
O 0.017 0.334 0.841
O 0.160 0.862 0.099
O 0.958 0.388 0.567
O 0.753 0.311 0.298
O 0.099 0.834 0.677
O 0.314 0.160 0.848
Sr has 7 or 8 O at 2.42–2.93 Å (uncounted ones from 2.94); Sn has 6 O at 2.02–2.14 Å; Mo has 4 or 5 O at 1.71–2.19 Å (uncounted ones from 2.25).
By those neighbours, the Sr polyhedra share corners, edges and faces with one another and form chains; the Sn polyhedra share corners with one another and form isolated groups; the Mo polyhedra share corners and edges with one another and form isolated groups. All the bonds between cations and anions together form a three-dimensional network.

A calculation below may use another cell or other axes, or relax the structure again.

## Charges and bonding of Sr3Sn2Mo7O28 in polymorph F1

Values are weighted means over 2 orderings of this polymorph, ordering F1-1 (P1) (83%) and ordering F1-2 (P1) (17%), which together stand for 100% of its weight at 300 K. Each one's share includes the orderings that it stands for, which have no DFT of their own.

Bader's analysis divides space at the surfaces across which the electron density has no gradient, so that each nucleus has a basin. The basins were found in the density of all electrons, rebuilt from the projector-augmented waves, with the weights of Yu and Trinkle in critic2. The smooth valence density was then added up in them, since a grid can't resolve the cusps at the nuclei.

### Ordering F1-1 (P1)

The cell has 40 atoms, and these vectors in Å, which fix the axes x, y and z and all fractional coordinates: a₁ = (7.4191, -0.0010, 0.0013); a₂ = (-1.3095, 7.3250, -0.0003); a₃ = (-0.0167, -3.5132, 9.4619). The density is that of r²SCAN+rVV10 in VASP at 600 eV, on a 3×3×2 mesh of k-points, and is tabulated on a grid of 108×108×150 points.

```
       N       E                     dE             d eps       ncg     rms          rms(c)
DAV:   1    -0.549021365152E+03   -0.54902E+03   -0.71612E+00  6392   0.215E+01    0.124E+01
DAV:   2    -0.548906257791E+03    0.11511E+00   -0.19669E+00  7584   0.125E+01    0.114E+01
DAV:   3    -0.548889023586E+03    0.17234E-01   -0.25946E-01  7832   0.398E+00    0.723E+00
DAV:   4    -0.548892588662E+03   -0.35651E-02   -0.12654E-01  7264   0.388E+00    0.352E+00
DAV:   5    -0.548886804956E+03    0.57837E-02   -0.34101E-02  7832   0.199E+00    0.429E-01
DAV:   6    -0.548886941404E+03   -0.13645E-03   -0.49220E-03  7672   0.359E-01    0.290E-01
DAV:   7    -0.548886966725E+03   -0.25321E-04   -0.66538E-04  7584   0.166E-01    0.986E-02
DAV:   8    -0.548886936126E+03    0.30599E-04   -0.12164E-04  5584   0.957E-02    0.551E-02
DAV:   9    -0.548886930086E+03    0.60396E-05   -0.15276E-05  3160   0.534E-02
   1 F= -.54888693E+03 E0= -.54888693E+03  d E =-.127558E-47
```

This is critic2's table, with the atoms in order of atomic number. Volumes are in bohr³, each of 0.14818 Å³. The last column has the valence electrons in each basin, and the columns cp, ncp and mult, which label the sites, aren't used. Nor are Pop and Lap, the sums of the whole density and its Laplacian, which the cusps spoil.

```
* Integrated atomic properties
# Integrable properties 1 to 4
# Id   cp   ncp   Name  Z   mult     Volume            Pop             Lap          electrons
  1    1    1      O    8   --   9.52604880E+01  8.98789992E+00  3.02119943E+00  7.02795660E+00
  2    2    2      O    8   --   8.43408498E+01  8.95718662E+00 -1.98142480E+00  6.90217451E+00
  3    3    3      O    8   --   9.15640064E+01  9.08935190E+00 -1.50828270E+00  7.11234386E+00
  4    4    4      O    8   --   9.42153262E+01  9.00255589E+00  4.74477431E-01  7.01113645E+00
  5    5    5      O    8   --   8.34629602E+01  9.18603938E+00  1.24463399E-01  7.19753382E+00
  6    6    6      O    8   --   8.28734513E+01  9.00296851E+00 -2.88891961E-01  7.04993085E+00
  7    7    7      O    8   --   9.54811172E+01  8.91137840E+00 -2.55198051E+00  6.93414270E+00
  8    8    8      O    8   --   8.11110114E+01  9.06418705E+00  7.89417595E+00  7.07205064E+00
  9    9    9      O    8   --   9.54713084E+01  8.97900815E+00  1.61786430E+00  6.99160679E+00
  10   10   10     O    8   --   9.80660969E+01  9.07596789E+00 -2.88144611E-02  7.08355388E+00
  11   11   11     O    8   --   8.15186634E+01  9.16139110E+00 -3.85278760E-01  7.14232068E+00
  12   12   12     O    8   --   8.30773169E+01  8.98541017E+00 -4.67199329E+00  7.02177828E+00
  13   13   13     O    8   --   9.14840260E+01  9.36047346E+00 -1.00468506E+00  7.25116958E+00
  14   14   14     O    8   --   9.54176971E+01  9.07638635E+00  1.18022924E+01  7.08544278E+00
  15   15   15     O    8   --   1.02718078E+02  8.98497238E+00 -6.07514949E+00  6.97179830E+00
  16   16   16     O    8   --   8.90393329E+01  9.11430316E+00  4.53002803E-01  7.11645111E+00
  17   17   17     O    8   --   8.71820991E+01  8.93728122E+00  9.55802252E-01  6.93061173E+00
  18   18   18     O    8   --   1.06567527E+02  8.95919633E+00 -7.18727533E-01  6.94221531E+00
  19   19   19     O    8   --   9.05772920E+01  8.98160275E+00 -1.74565978E-01  6.99802153E+00
  20   20   20     O    8   --   8.28102333E+01  9.16935528E+00 -4.85002954E-01  7.20368422E+00
  21   21   21     O    8   --   9.98344482E+01  8.97498997E+00 -5.30179969E-01  6.99437941E+00
  22   22   22     O    8   --   8.68070204E+01  9.17400216E+00  2.78003218E-01  7.20946220E+00
  23   23   23     O    8   --   9.79636633E+01  9.06472577E+00  3.70871868E+00  6.96528182E+00
  24   24   24     O    8   --   9.95579933E+01  9.16349232E+00 -5.15607240E-01  7.10435520E+00
  25   25   25     O    8   --   9.07755344E+01  9.06813174E+00  2.33164356E-01  7.06564720E+00
  26   26   26     O    8   --   9.47110186E+01  9.09983008E+00 -1.45148961E+00  7.13752560E+00
  27   27   27     O    8   --   8.32683872E+01  9.10685949E+00  7.97311558E-01  7.13249511E+00
  28   28   28     O    8   --   9.31341499E+01  9.11870263E+00  8.02909840E+00  7.07215320E+00
  29   29   29     Sr   38  --   1.11411595E+02  3.49055604E+01  1.44334720E+00  8.32264078E+00
  30   30   30     Sr   38  --   1.08846285E+02  3.65351873E+01  6.45104544E-01  8.31334842E+00
  31   31   31     Sr   38  --   1.14117440E+02  3.75400668E+01 -7.92770844E-01  8.30819564E+00
  32   32   32     Mo   42  --   6.03970433E+01  3.75390427E+01 -4.14880904E-02  1.12010951E+01
  33   33   33     Mo   42  --   5.99773266E+01  3.75634697E+01  3.88328533E-01  1.11756172E+01
  34   34   34     Mo   42  --   6.17798081E+01  3.77153302E+01  1.17260142E+00  1.12040008E+01
  35   35   35     Mo   42  --   7.14634091E+01  3.77869608E+01  3.58015426E-01  1.12966647E+01
  36   36   36     Mo   42  --   6.17514908E+01  4.16462297E+01  5.36078610E+00  1.12210834E+01
  37   37   37     Mo   42  --   6.17479981E+01  3.91404067E+01  3.71556872E+00  1.12205056E+01
  38   38   38     Mo   42  --   6.22787036E+01  4.40149992E+01 -1.23239373E+01  1.12317025E+01
  39   39   39     Sn   50  --   6.83811706E+01  5.75568810E+01 -1.56094500E+01  1.13744172E+01
  40   40   40     Sn   50  --   6.95199547E+01  4.55597794E+01 -1.33360554E+00  1.14035034E+01
------------------------------------------------------------------------------------------------
  Sum                            3.46996332E+03  7.41261564E+02 -2.45914400E-12  3.23999998E+02
```

critic2 took 6.5 s, reading the grids included, with 16 threads (Intel(R) Xeon(R) Processor).

The basins hold 324.000 of the cell's 324 valence electrons, and fill 514.20 of its 514.20 Å³. An atom's charge is the valence count that the calculation gives it, less the electrons N in its basin. Its radius is that of a sphere of the basin's volume.

| Site | Atoms | Fractional position | Valence | N | Charge (e) | Volume (Å³) | Radius (Å) |
| --- | --- | --- | --- | --- | --- | --- | --- |
| Sr1 | 1 | 0.114 0.664 0.844 | 10 | 8.323 | +1.677 | 16.51 | 1.58 |
| Sr2 | 1 | 0.350 0.574 0.165 | 10 | 8.313 | +1.687 | 16.13 | 1.57 |
| Sr3 | 1 | 0.844 0.944 0.162 | 10 | 8.308 | +1.692 | 16.91 | 1.59 |
| Sn1 | 1 | 0.563 0.102 0.786 | 14 | 11.374 | +2.626 | 10.13 | 1.34 |
| Sn2 | 1 | 0.680 0.315 0.504 | 14 | 11.403 | +2.597 | 10.30 | 1.35 |
| Mo1 | 1 | 0.209 0.800 0.503 | 14 | 11.201 | +2.799 | 8.95 | 1.29 |
| Mo2 | 1 | 0.170 0.302 0.518 | 14 | 11.176 | +2.824 | 8.89 | 1.28 |
| Mo3 | 1 | 0.572 0.616 0.804 | 14 | 11.204 | +2.796 | 9.15 | 1.30 |
| Mo4 | 1 | 0.786 0.401 0.150 | 14 | 11.297 | +2.703 | 10.59 | 1.36 |
| Mo5 | 1 | 0.326 0.056 0.219 | 14 | 11.221 | +2.779 | 9.15 | 1.30 |
| Mo6 | 1 | 0.716 0.816 0.501 | 14 | 11.220 | +2.780 | 9.15 | 1.30 |
| Mo7 | 1 | 0.067 0.103 0.807 | 14 | 11.232 | +2.768 | 9.23 | 1.30 |
| O1 | 1 | 0.514 0.935 0.190 | 6 | 7.028 | -1.028 | 14.12 | 1.50 |
| O2 | 1 | 0.554 0.646 0.380 | 6 | 6.902 | -0.902 | 12.50 | 1.44 |
| O3 | 1 | 0.725 0.028 0.444 | 6 | 7.112 | -1.112 | 13.57 | 1.48 |
| O4 | 1 | 0.705 0.607 0.152 | 6 | 7.011 | -1.011 | 13.96 | 1.49 |
| O5 | 1 | 0.416 0.235 0.424 | 6 | 7.197 | -1.197 | 12.37 | 1.43 |
| O6 | 1 | 0.319 0.485 0.657 | 6 | 7.050 | -1.050 | 12.28 | 1.43 |
| O7 | 1 | 0.994 0.035 0.948 | 6 | 6.934 | -0.934 | 14.15 | 1.50 |
| O8 | 1 | 0.140 0.106 0.586 | 6 | 7.072 | -1.072 | 12.02 | 1.42 |
| O9 | 1 | 0.420 0.548 0.919 | 6 | 6.992 | -0.992 | 14.15 | 1.50 |
| O10 | 1 | 0.689 0.215 0.987 | 6 | 7.084 | -1.084 | 14.53 | 1.51 |
| O11 | 1 | 0.444 0.908 0.591 | 6 | 7.142 | -1.142 | 12.08 | 1.42 |
| O12 | 1 | 0.246 0.862 0.350 | 6 | 7.022 | -1.022 | 12.31 | 1.43 |
| O13 | 1 | 0.612 0.325 0.708 | 6 | 7.251 | -1.251 | 13.56 | 1.48 |
| O14 | 1 | 0.499 0.846 0.832 | 6 | 7.085 | -1.085 | 14.14 | 1.50 |
| O15 | 1 | 0.381 0.238 0.148 | 6 | 6.972 | -0.972 | 15.22 | 1.54 |
| O16 | 1 | 0.105 0.160 0.326 | 6 | 7.117 | -1.117 | 13.19 | 1.47 |
| O17 | 1 | 0.211 0.553 0.432 | 6 | 6.931 | -0.931 | 12.92 | 1.46 |
| O18 | 1 | 0.019 0.450 0.138 | 6 | 6.942 | -0.942 | 15.79 | 1.56 |
| O19 | 1 | 0.922 0.743 0.434 | 6 | 6.998 | -0.998 | 13.42 | 1.47 |
| O20 | 1 | 0.792 0.996 0.700 | 6 | 7.204 | -1.204 | 12.27 | 1.43 |
| O21 | 1 | 0.783 0.685 0.902 | 6 | 6.994 | -0.994 | 14.79 | 1.52 |
| O22 | 1 | 0.673 0.606 0.609 | 6 | 7.210 | -1.210 | 12.86 | 1.45 |
| O23 | 1 | 0.017 0.334 0.841 | 6 | 6.965 | -0.965 | 14.52 | 1.51 |
| O24 | 1 | 0.160 0.862 0.099 | 6 | 7.104 | -1.104 | 14.75 | 1.52 |
| O25 | 1 | 0.958 0.388 0.567 | 6 | 7.066 | -1.066 | 13.45 | 1.48 |
| O26 | 1 | 0.753 0.311 0.298 | 6 | 7.138 | -1.138 | 14.03 | 1.50 |
| O27 | 1 | 0.099 0.834 0.677 | 6 | 7.133 | -1.133 | 12.34 | 1.43 |
| O28 | 1 | 0.314 0.160 0.848 | 6 | 7.072 | -1.072 | 13.80 | 1.49 |

For an error bar the charges were found again in r²SCAN with lighter settings: 500 eV, a 2×2×2 mesh, a grid of 90×90×120 points and no rVV10.

```
* Integrated atomic properties
# Integrable properties 1 to 4
# Id   cp   ncp   Name  Z   mult     Volume            Pop             Lap          electrons
  1    1    1      O    8   --   9.53441720E+01  9.04800860E+00  2.20921095E-01  7.02556631E+00
  2    2    2      O    8   --   8.41924242E+01  8.87081021E+00 -1.67342513E-01  6.89757480E+00
  3    3    3      O    8   --   9.14847781E+01  9.06308580E+00 -1.51395323E+00  7.11016858E+00
  4    4    4      O    8   --   9.40636463E+01  8.92714298E+00  3.18493909E+00  7.00712603E+00
  5    5    5      O    8   --   8.34240505E+01  9.19166685E+00 -6.37129165E-01  7.19789843E+00
  6    6    6      O    8   --   8.27466139E+01  9.02894379E+00 -1.99397466E-01  7.04681058E+00
  7    7    7      O    8   --   9.52878483E+01  8.86207506E+00  5.11673625E-01  6.92951682E+00
  8    8    8      O    8   --   8.10197769E+01  8.98248257E+00 -3.95309795E-01  7.07001291E+00
  9    9    9      O    8   --   9.52889325E+01  8.98995277E+00  9.97597778E-01  6.98779542E+00
  10   10   10     O    8   --   9.78447469E+01  9.07613732E+00  8.51406077E-02  7.07958503E+00
  11   11   11     O    8   --   8.14972021E+01  9.23704160E+00  9.74947554E-02  7.14139855E+00
  12   12   12     O    8   --   8.28926388E+01  9.00683846E+00 -3.67200719E-01  7.01833034E+00
  13   13   13     O    8   --   9.14156973E+01  9.36377125E+00  5.89777234E-01  7.25099742E+00
  14   14   14     O    8   --   9.53835891E+01  9.18636366E+00  5.89658634E-01  7.08312909E+00
  15   15   15     O    8   --   1.02604885E+02  8.90363902E+00  4.29688929E-01  6.96780505E+00
  16   16   16     O    8   --   8.90083001E+01  9.06504790E+00 -2.94985679E-01  7.11508829E+00
  17   17   17     O    8   --   8.72042992E+01  9.06649954E+00  2.45382226E-01  6.92808668E+00
  18   18   18     O    8   --   1.06536094E+02  8.86165299E+00 -9.50442451E-01  6.93841250E+00
  19   19   19     O    8   --   9.06319156E+01  9.13729822E+00  4.45235861E-01  6.99634243E+00
  20   20   20     O    8   --   8.27960115E+01  9.19224590E+00 -2.76841957E-01  7.20405987E+00
  21   21   21     O    8   --   9.97571872E+01  8.91525748E+00  1.36581928E+00  6.99065058E+00
  22   22   22     O    8   --   8.67056747E+01  9.15026992E+00 -2.83449245E-01  7.20966624E+00
  23   23   23     O    8   --   9.78184896E+01  8.95753185E+00  1.64863044E+00  6.96164474E+00
  24   24   24     O    8   --   9.93039563E+01  9.04605711E+00 -4.97633296E-01  7.10058776E+00
  25   25   25     O    8   --   9.07931795E+01  9.26528252E+00 -1.63398806E-01  7.06367390E+00
  26   26   26     O    8   --   9.45303212E+01  9.20490877E+00 -3.08187758E-02  7.13409684E+00
  27   27   27     O    8   --   8.32084914E+01  9.23313709E+00 -3.16162369E-01  7.13088465E+00
  28   28   28     O    8   --   9.31179798E+01  9.01391395E+00 -3.91683468E-01  7.07007199E+00
  29   29   29     Sr   38  --   1.11582303E+02  3.46885399E+01 -5.25675278E-01  8.32220753E+00
  30   30   30     Sr   38  --   1.08933724E+02  3.46668856E+01 -2.03892864E+00  8.31249680E+00
  31   31   31     Sr   38  --   1.14244121E+02  3.50220691E+01  4.41038377E-02  8.30755877E+00
  32   32   32     Mo   42  --   6.06028295E+01  3.76395448E+01 -4.34298830E-01  1.12099659E+01
  33   33   33     Mo   42  --   6.01709274E+01  3.91507647E+01 -4.06604291E-01  1.11852753E+01
  34   34   34     Mo   42  --   6.20289034E+01  3.71828365E+01 -8.69507180E-01  1.12134708E+01
  35   35   35     Mo   42  --   7.17552629E+01  4.04527170E+01 -3.67780948E+00  1.13099290E+01
  36   36   36     Mo   42  --   6.20452293E+01  3.75549603E+01  8.55807858E-01  1.12313054E+01
  37   37   37     Mo   42  --   6.19980547E+01  3.74349081E+01  2.94272526E-01  1.12299401E+01
  38   38   38     Mo   42  --   6.25148281E+01  3.79387479E+01 -8.01745513E-01  1.12410281E+01
  39   39   39     Sn   50  --   6.84991213E+01  4.51319348E+01 -1.34687028E+00  1.13750383E+01
  40   40   40     Sn   50  --   6.96851165E+01  4.50932639E+01  4.98104464E+00  1.14048040E+01
------------------------------------------------------------------------------------------------
  Sum                            3.46996332E+03  7.15804236E+02 -4.81392703E-12  3.24000002E+02
```

critic2 took 4.8 s, reading the grids included, with 16 threads (Intel(R) Xeon(R) Processor).

Then they were found with those settings in the hybrid HSE06.

```
       N       E                     dE             d eps       ncg     rms          rms(c)
DAV:   1    -0.404011955980E+03   -0.40401E+03   -0.59095E+00  5320   0.154E+01    0.496E+00
DAV:   2    -0.404039265980E+03   -0.27310E-01   -0.58781E-01  5880   0.552E+00    0.565E+00
DAV:   3    -0.404011876251E+03    0.27390E-01   -0.10862E-01  5436   0.178E+00    0.583E+00
DAV:   4    -0.404009530466E+03    0.23458E-02   -0.31336E-02  5108   0.107E+00    0.497E+00
DAV:   5    -0.404006810997E+03    0.27195E-02   -0.10766E-02  4472   0.628E-01    0.401E+00
DAV:   6    -0.404005861529E+03    0.94947E-03   -0.19947E-03  2348   0.464E-01    0.305E+00
DAV:   7    -0.404005445934E+03    0.41560E-03   -0.10794E-03  2144   0.550E-01    0.229E+00
DAV:   8    -0.404005267882E+03    0.17805E-03   -0.12194E-03  1884   0.474E-01    0.174E+00
DAV:   9    -0.404005231737E+03    0.36145E-04   -0.10401E-03  1732   0.585E-01    0.131E+00
DAV:  10    -0.404005268373E+03   -0.36636E-04   -0.10670E-03  1696   0.442E-01    0.996E-01
DAV:  11    -0.404005327744E+03   -0.59371E-04   -0.88508E-04  1660   0.558E-01    0.754E-01
DAV:  12    -0.404005398316E+03   -0.70572E-04   -0.84251E-04  1636   0.381E-01    0.581E-01
DAV:  13    -0.404005460410E+03   -0.62094E-04   -0.68448E-04  1612   0.505E-01    0.443E-01
DAV:  14    -0.404005521154E+03   -0.60744E-04   -0.63712E-04  1600   0.316E-01
   1 F= -.40400552E+03 E0= -.40400552E+03  d E =-.772150E-30
```

```
* Integrated atomic properties
# Integrable properties 1 to 4
# Id   cp   ncp   Name  Z   mult     Volume            Pop             Lap          electrons
  1    1    1      O    8   --   9.55406921E+01  9.06495399E+00  1.93570761E-01  7.04279866E+00
  2    2    2      O    8   --   8.42911068E+01  8.88410906E+00 -1.56138175E-01  6.91124175E+00
  3    3    3      O    8   --   9.16904216E+01  9.08229228E+00 -1.38971991E+00  7.12887137E+00
  4    4    4      O    8   --   9.42637576E+01  8.94422334E+00  3.24986748E+00  7.02452761E+00
  5    5    5      O    8   --   8.35502891E+01  9.21197766E+00 -5.78443293E-01  7.21775027E+00
  6    6    6      O    8   --   8.28438114E+01  9.04605197E+00 -1.65777229E-01  7.06386883E+00
  7    7    7      O    8   --   9.54431550E+01  8.87622161E+00  3.86994058E-01  6.94421838E+00
  8    8    8      O    8   --   8.11483194E+01  9.00355294E+00 -1.60271286E-01  7.09038250E+00
  9    9    9      O    8   --   9.54230092E+01  9.00515398E+00  9.50527128E-01  7.00335834E+00
  10   10   10     O    8   --   9.80925607E+01  9.09419069E+00  1.60030774E-01  7.09745600E+00
  11   11   11     O    8   --   8.16449401E+01  9.25685559E+00  1.08143357E-01  7.16067065E+00
  12   12   12     O    8   --   8.29699836E+01  9.02336930E+00 -5.68292100E-01  7.03482775E+00
  13   13   13     O    8   --   9.15098204E+01  9.37777973E+00  4.46816293E-01  7.26475277E+00
  14   14   14     O    8   --   9.55941808E+01  9.20509827E+00  4.94708131E-01  7.10143802E+00
  15   15   15     O    8   --   1.02814850E+02  8.91963248E+00  5.07858707E-01  6.98405103E+00
  16   16   16     O    8   --   8.91545759E+01  9.08768337E+00 -2.46007596E-01  7.13729795E+00
  17   17   17     O    8   --   8.73128496E+01  9.08158457E+00  1.75339566E-02  6.94382223E+00
  18   18   18     O    8   --   1.06812585E+02  8.87695315E+00 -8.33714968E-01  6.95407415E+00
  19   19   19     O    8   --   9.07978746E+01  9.15752421E+00  4.53561837E-01  7.01691722E+00
  20   20   20     O    8   --   8.29227687E+01  9.21268214E+00 -2.37762759E-01  7.22398675E+00
  21   21   21     O    8   --   9.99444649E+01  8.92984476E+00  1.33074593E+00  7.00559144E+00
  22   22   22     O    8   --   8.68915446E+01  9.17236188E+00 -4.58055654E-01  7.23112672E+00
  23   23   23     O    8   --   9.80371810E+01  8.97350516E+00  1.52336425E+00  6.97791841E+00
  24   24   24     O    8   --   9.95030208E+01  9.06560976E+00 -4.27509696E-01  7.12016664E+00
  25   25   25     O    8   --   9.09390969E+01  9.28054664E+00 -1.23708711E-01  7.07917205E+00
  26   26   26     O    8   --   9.47986991E+01  9.22441214E+00  3.21197867E-01  7.15340062E+00
  27   27   27     O    8   --   8.33953329E+01  9.25727635E+00 -3.07384393E-01  7.15470066E+00
  28   28   28     O    8   --   9.33315655E+01  9.03370906E+00 -4.98915836E-01  7.08948968E+00
  29   29   29     Sr   38  --   1.11341648E+02  3.46797971E+01 -4.93725506E-01  8.31391562E+00
  30   30   30     Sr   38  --   1.08710426E+02  3.46580761E+01 -2.06332450E+00  8.30456589E+00
  31   31   31     Sr   38  --   1.14066356E+02  3.50139215E+01 -1.98955155E-02  8.29997871E+00
  32   32   32     Mo   42  --   6.01554114E+01  3.75740866E+01 -2.78812836E-01  1.11439787E+01
  33   33   33     Mo   42  --   5.97199063E+01  3.90825370E+01 -4.32400882E-01  1.11173116E+01
  34   34   34     Mo   42  --   6.16346276E+01  3.71216221E+01 -8.35543910E-01  1.11517001E+01
  35   35   35     Mo   42  --   7.10160530E+01  4.03877782E+01 -4.21825944E+00  1.12456471E+01
  36   36   36     Mo   42  --   6.16368284E+01  3.74951065E+01  8.93932973E-01  1.11712250E+01
  37   37   37     Mo   42  --   6.15267871E+01  3.73697613E+01  2.11456603E-01  1.11640318E+01
  38   38   38     Mo   42  --   6.21060843E+01  3.78791711E+01 -7.60300696E-01  1.11805574E+01
  39   39   39     Sn   50  --   6.81180791E+01  4.51174267E+01 -1.10274986E+00  1.13611871E+01
  40   40   40     Sn   50  --   6.92686573E+01  4.50758511E+01  5.10640465E+00  1.13880245E+01
------------------------------------------------------------------------------------------------
  Sum                            3.46996332E+03  7.15804291E+02  7.77600206E-12  3.24000002E+02
```

The error bar is the root of the sum of the squares of the two changes in each element's mean. It covers the settings and the choice between these two functionals, and not the choice of how to divide space.

| Element | First run (e) | Lighter settings (e) | HSE06 (e) | ± |
| --- | --- | --- | --- | --- |
| Sr | +1.685 | +1.686 | +1.694 | 0.008 |
| Sn | +2.611 | +2.610 | +2.625 | 0.015 |
| Mo | +2.778 | +2.768 | +2.832 | 0.065 |
| O | -1.062 | -1.059 | -1.077 | 0.018 |

Hirshfeld's rule divides space otherwise. It shares the density at each point among the atoms in proportion to their free, neutral densities, and usually gives smaller charges. Here it was applied to the smooth valence density of the first run.

```
* Integrated atomic properties
# Integrable properties 1 to 4
# Id   cp   ncp   Name  Z   mult     Volume            Pop             Lap          electrons
  1    1    1      O    8   --   6.16995755E+01  8.27289053E+00 -2.09512788E+00  6.31078096E+00
  2    2    2      O    8   --   5.97739336E+01  8.33536589E+00 -1.86529986E+00  6.27775632E+00
  3    3    3      O    8   --   5.83357519E+01  8.28910378E+00 -2.25822010E+00  6.30907485E+00
  4    4    4      O    8   --   6.06770468E+01  8.28776815E+00 -2.07785263E+00  6.29401687E+00
  5    5    5      O    8   --   5.38363583E+01  8.33435647E+00 -2.37530972E+00  6.34293566E+00
  6    6    6      O    8   --   5.64933595E+01  8.27846093E+00 -2.13042268E+00  6.32387914E+00
  7    7    7      O    8   --   6.34945199E+01  8.24455455E+00 -1.95252049E+00  6.26507303E+00
  8    8    8      O    8   --   5.44446716E+01  8.31148151E+00 -2.19940610E+00  6.31803665E+00
  9    9    9      O    8   --   6.21570151E+01  8.28250353E+00 -2.04488405E+00  6.29301478E+00
  10   10   10     O    8   --   6.05762009E+01  8.28770682E+00 -2.19012859E+00  6.29129142E+00
  11   11   11     O    8   --   5.34922184E+01  8.33908211E+00 -2.33447577E+00  6.31712863E+00
  12   12   12     O    8   --   5.61980114E+01  8.26774789E+00 -2.10678474E+00  6.30240072E+00
  13   13   13     O    8   --   5.57196038E+01  8.44779011E+00 -2.46286039E+00  6.33391627E+00
  14   14   14     O    8   --   5.97769485E+01  8.28958336E+00 -2.22306072E+00  6.29518003E+00
  15   15   15     O    8   --   6.60975839E+01  8.31260626E+00 -1.94714278E+00  6.29701871E+00
  16   16   16     O    8   --   5.79141672E+01  8.35108383E+00 -2.22110691E+00  6.35210475E+00
  17   17   17     O    8   --   6.02063928E+01  8.26570997E+00 -1.96430156E+00  6.25697558E+00
  18   18   18     O    8   --   6.71089857E+01  8.29229044E+00 -1.93855414E+00  6.27253468E+00
  19   19   19     O    8   --   6.00912502E+01  8.27719658E+00 -2.04697715E+00  6.29188751E+00
  20   20   20     O    8   --   5.39930429E+01  8.31806088E+00 -2.37081645E+00  6.34988328E+00
  21   21   21     O    8   --   6.34446125E+01  8.27281983E+00 -2.06006525E+00  6.28998612E+00
  22   22   22     O    8   --   5.56424895E+01  8.32389251E+00 -2.34470780E+00  6.35708883E+00
  23   23   23     O    8   --   6.47114498E+01  8.40487390E+00 -1.94204780E+00  6.30292244E+00
  24   24   24     O    8   --   6.10187818E+01  8.39572357E+00 -2.24969257E+00  6.33491892E+00
  25   25   25     O    8   --   5.89118004E+01  8.28957093E+00 -2.20336521E+00  6.28343126E+00
  26   26   26     O    8   --   5.93918555E+01  8.28193175E+00 -2.28163515E+00  6.31672129E+00
  27   27   27     O    8   --   5.52486832E+01  8.33198683E+00 -2.25366115E+00  6.35642145E+00
  28   28   28     O    8   --   5.94734596E+01  8.34391149E+00 -2.16366471E+00  6.29333061E+00
  29   29   29     Sr   38  --   1.94844299E+02  3.62279532E+01  4.62751945E+00  9.64378449E+00
  30   30   30     Sr   38  --   1.93952870E+02  3.78715185E+01  4.75675411E+00  9.64887264E+00
  31   31   31     Sr   38  --   1.99381608E+02  3.88514865E+01  4.59770907E+00  9.61802148E+00
  32   32   32     Mo   42  --   1.27041182E+02  3.94544774E+01  5.29910929E+00  1.31220627E+01
  33   33   33     Mo   42  --   1.27902935E+02  3.95018987E+01  5.33749895E+00  1.31190512E+01
  34   34   34     Mo   42  --   1.33192237E+02  3.96177146E+01  5.13965881E+00  1.31108669E+01
  35   35   35     Mo   42  --   1.50104676E+02  3.95641387E+01  4.66615838E+00  1.30812515E+01
  36   36   36     Mo   42  --   1.33421942E+02  4.35461477E+01  5.10210157E+00  1.31269351E+01
  37   37   37     Mo   42  --   1.28271405E+02  4.10469134E+01  5.24335124E+00  1.31313032E+01
  38   38   38     Mo   42  --   1.32611547E+02  4.59100916E+01  5.19977626E+00  1.31325215E+01
  39   39   39     Sn   50  --   1.45493907E+02  5.94793605E+01  5.18901129E+00  1.33148746E+01
  40   40   40     Sn   50  --   1.43814944E+02  4.74598089E+01  5.14544390E+00  1.33207421E+01
------------------------------------------------------------------------------------------------
  Sum                            3.46996332E+03  7.41261564E+02  8.66700489E-10  3.23999998E+02
```

critic2 took 16.5 s, reading the grids included, with 16 threads (Intel(R) Xeon(R) Processor).

| Element | Valence | Mean N | Hirshfeld charge (e) | Bader charge (e) |
| --- | --- | --- | --- | --- |
| Sr | 10 | 9.637 | +0.363 | +1.685 |
| Sn | 14 | 13.318 | +0.682 | +2.611 |
| Mo | 14 | 13.118 | +0.882 | +2.778 |
| O | 6 | 6.308 | -0.308 | -1.062 |

The nominal charges are oxidation states that were assumed with the composition, and not calculated, so they need not be this structure's. Against them the mean Bader charges are Sr +1.69 for +2 (84%), Sn +2.61 for +4 (65%), Mo +2.78 for +6 (46%) and O -1.06 for -2 (53%).

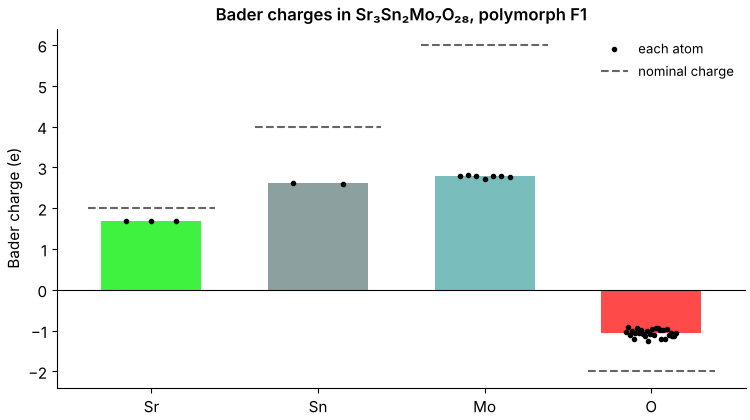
Ordering F1-1 (P1). The Bader charge of each atom (dots) and each element's mean (bars), with the assumed nominal charges (dashed).

Neighbours are pairs with no third atom in the sphere that they span, and within 1.2 times either atom's nearest distance, with each distance scaled by the two covalent radii. A contact with under a fifth of the density of the densest one between the same elements is left out, as is one whose line dips twice. Along each pair's straight line the density of all electrons was interpolated, and its least value found. That lies close to the bond critical point of an unbent bond. It is low where closed shells touch, and higher where electrons are shared. Its place divides the distance into two radii.

| Pair | Distance (Å) | In the cell | Least density (e/Å³) | First radius (Å) | Second radius (Å) |
| --- | --- | --- | --- | --- | --- |
| Mo4–O18 | 1.714 | 1 | 1.748 | 0.91 | 0.81 |
| Mo6–O2 | 1.715 | 1 | 1.749 | 0.91 | 0.81 |
| Mo7–O7 | 1.725 | 1 | 1.695 | 0.91 | 0.81 |
| Mo1–O17 | 1.734 | 1 | 1.649 | 0.92 | 0.81 |
| Mo5–O15 | 1.734 | 1 | 1.655 | 0.92 | 0.81 |
| Mo7–O23 | 1.735 | 1 | 1.652 | 0.92 | 0.82 |
| Mo4–O4 | 1.740 | 1 | 1.635 | 0.92 | 0.82 |
| Mo3–O21 | 1.743 | 1 | 1.617 | 0.92 | 0.82 |
| Mo3–O9 | 1.755 | 1 | 1.571 | 0.93 | 0.82 |
| Mo5–O1 | 1.759 | 1 | 1.552 | 0.93 | 0.83 |
| Mo1–O12 | 1.768 | 1 | 1.498 | 0.94 | 0.83 |
| Mo6–O19 | 1.769 | 1 | 1.494 | 0.94 | 0.83 |
| Mo2–O6 | 1.788 | 1 | 1.418 | 0.95 | 0.84 |
| Mo2–O8 | 1.794 | 1 | 1.417 | 0.95 | 0.84 |
| Mo4–O10 | 1.798 | 1 | 1.360 | 0.95 | 0.85 |
| Mo5–O24 | 1.802 | 1 | 1.398 | 0.96 | 0.85 |
| Mo2–O25 | 1.810 | 1 | 1.333 | 0.96 | 0.85 |
| Mo3–O14 | 1.815 | 1 | 1.316 | 0.96 | 0.85 |
| Mo7–O28 | 1.822 | 1 | 1.277 | 0.97 | 0.86 |
| Mo4–O26 | 1.831 | 1 | 1.256 | 0.97 | 0.86 |
| Mo6–O3 | 1.848 | 1 | 1.208 | 0.98 | 0.87 |
| Mo1–O11 | 1.869 | 1 | 1.151 | 0.99 | 0.88 |
| Mo2–O16 | 1.875 | 1 | 1.161 | 0.99 | 0.88 |
| Mo1–O27 | 1.892 | 1 | 1.105 | 1.00 | 0.89 |
| Mo6–O20 | 2.009 | 1 | 0.829 | 1.04 | 0.96 |
| Mo7–O27 | 2.037 | 1 | 0.763 | 1.06 | 0.98 |
| Mo5–O5 | 2.073 | 1 | 0.713 | 1.08 | 1.00 |
| Mo5–O16 | 2.087 | 1 | 0.681 | 1.09 | 1.00 |
| Mo3–O22 | 2.090 | 1 | 0.683 | 1.09 | 1.00 |
| Mo2–O5 | 2.118 | 1 | 0.622 | 1.10 | 1.02 |
| Mo3–O13 | 2.123 | 1 | 0.624 | 1.10 | 1.02 |
| Mo6–O22 | 2.172 | 1 | 0.550 | 1.13 | 1.04 |
| Mo7–O20 | 2.187 | 1 | 0.514 | 1.14 | 1.05 |
| Sn1–O28 | 2.022 | 1 | 0.718 | 1.03 | 0.99 |
| Sn2–O5 | 2.023 | 1 | 0.737 | 1.03 | 0.99 |
| Sn1–O13 | 2.051 | 1 | 0.690 | 1.05 | 1.00 |
| Sn1–O10 | 2.055 | 1 | 0.653 | 1.05 | 1.01 |
| Sn1–O20 | 2.064 | 1 | 0.673 | 1.05 | 1.01 |
| Sn2–O22 | 2.072 | 1 | 0.671 | 1.06 | 1.02 |
| Sn2–O25 | 2.074 | 1 | 0.634 | 1.06 | 1.02 |
| Sn1–O14 | 2.084 | 1 | 0.619 | 1.06 | 1.02 |
| Sn1–O11 | 2.089 | 1 | 0.616 | 1.07 | 1.02 |
| Sn2–O13 | 2.097 | 1 | 0.618 | 1.07 | 1.03 |
| Sn2–O3 | 2.097 | 1 | 0.608 | 1.07 | 1.03 |
| Sn2–O26 | 2.143 | 1 | 0.539 | 1.09 | 1.05 |
| Sr1–O23 | 2.424 | 1 | 0.273 | 1.26 | 1.16 |
| Sr1–O27 | 2.444 | 1 | 0.267 | 1.27 | 1.17 |
| Sr2–O18 | 2.449 | 1 | 0.252 | 1.30 | 1.15 |
| Sr3–O1 | 2.454 | 1 | 0.256 | 1.28 | 1.18 |
| Sr1–O24 | 2.476 | 1 | 0.243 | 1.29 | 1.19 |
| Sr3–O16 | 2.482 | 1 | 0.243 | 1.29 | 1.19 |
| Sr2–O9 | 2.488 | 1 | 0.233 | 1.29 | 1.19 |
| Sr2–O2 | 2.490 | 1 | 0.229 | 1.29 | 1.20 |
| Sr2–O15 | 2.499 | 1 | 0.229 | 1.30 | 1.20 |
| Sr3–O4 | 2.500 | 1 | 0.227 | 1.30 | 1.20 |
| Sr1–O21 | 2.545 | 1 | 0.205 | 1.32 | 1.22 |
| Sr3–O24 | 2.550 | 1 | 0.213 | 1.33 | 1.22 |
| Sr2–O12 | 2.551 | 1 | 0.210 | 1.33 | 1.22 |
| Sr1–O6 | 2.581 | 1 | 0.196 | 1.34 | 1.24 |
| Sr2–O4 | 2.612 | 1 | 0.177 | 1.36 | 1.25 |
| Sr3–O21 | 2.650 | 1 | 0.160 | 1.38 | 1.27 |
| Sr2–O1 | 2.669 | 1 | 0.161 | 1.39 | 1.28 |
| Sr3–O7 | 2.670 | 1 | 0.151 | 1.39 | 1.28 |
| Sr1–O9 | 2.756 | 1 | 0.132 | 1.43 | 1.32 |
| Sr3–O26 | 2.809 | 1 | 0.120 | 1.46 | 1.35 |
| Sr3–O3 | 2.871 | 1 | 0.100 | 1.49 | 1.38 |
| Sr1–O7 | 2.896 | 1 | 0.098 | 1.48 | 1.42 |
| Sr2–O17 | 2.931 | 1 | 0.086 | 1.52 | 1.41 |

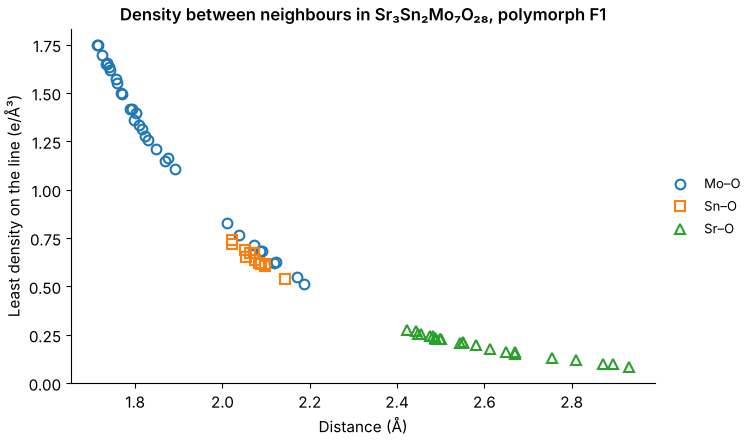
Ordering F1-1 (P1). The least electron density on the straight line between each pair of neighbours, against their distance.

This is the density in e/Å³ along the densest contact of each pair of elements, against the share of the way from the first atom to the second.

| Share | Mo–O, 1.72 Å | Sn–O, 2.02 Å | Sr–O, 2.42 Å |
| --- | --- | --- | --- |
| 0.15 | 77.2 | 33.7 | 19.6 |
| 0.20 | 20 | 22 | 5.5 |
| 0.25 | 9.11 | 12.2 | 3.1 |
| 0.30 | 6.28 | 5.82 | 1.96 |
| 0.35 | 4.43 | 2.75 | 1.16 |
| 0.40 | 3.06 | 1.42 | 0.664 |
| 0.45 | 2.21 | 0.896 | 0.396 |
| 0.50 | 1.81 | 0.742 | 0.285 |
| 0.55 | 1.76 | 0.785 | 0.285 |
| 0.60 | 2 | 0.982 | 0.384 |
| 0.65 | 2.49 | 1.36 | 0.611 |
| 0.70 | 3.28 | 1.99 | 1.05 |
| 0.75 | 4.4 | 2.97 | 1.86 |
| 0.80 | 5.79 | 4.37 | 3.25 |
| 0.85 | 7.79 | 6.15 | 5.34 |

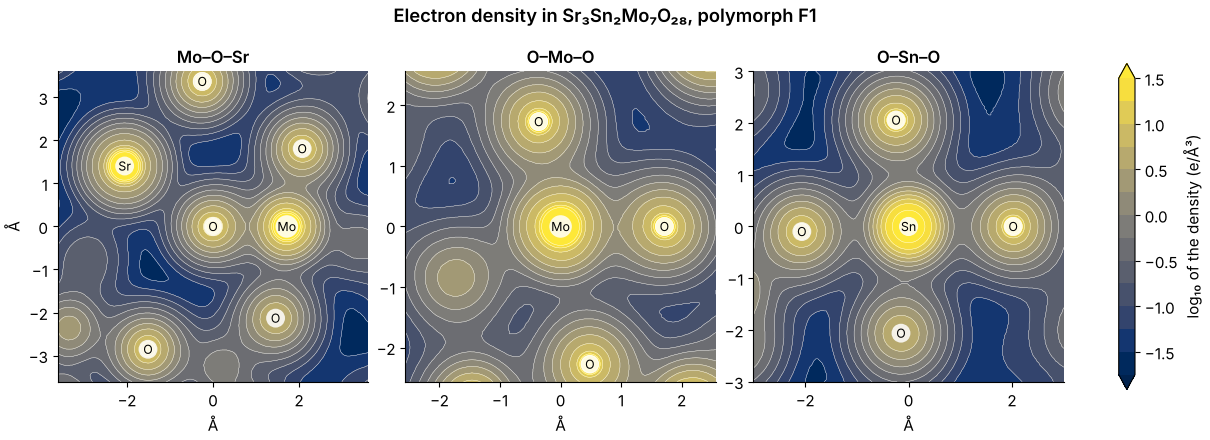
Ordering F1-1 (P1). The density of all electrons in planes through Mo–O–Sr, O–Mo–O and O–Sn–O, with contours a quarter of a decade apart. Atoms within 0.35 Å of a plane are labelled.

The electron localisation function, ELF, is near 1 where electrons pair, 0.5 in a uniform gas, and near 0 between closed shells. It was found from the smooth valence orbitals on a grid of 48×48×60 points, so it is only qualitative near a nucleus, and means nothing inside the cores. These are its values along the same lines.

| Share | Mo–O | Sn–O | Sr–O |
| --- | --- | --- | --- |
| 0.25 | 0.76 | 0.04 | 0.88 |
| 0.30 | 0.76 | 0.10 | 0.87 |
| 0.35 | 0.70 | 0.18 | 0.83 |
| 0.40 | 0.58 | 0.24 | 0.59 |
| 0.45 | 0.44 | 0.26 | 0.26 |
| 0.50 | 0.37 | 0.30 | 0.09 |
| 0.55 | 0.43 | 0.44 | 0.11 |
| 0.60 | 0.59 | 0.65 | 0.37 |
| 0.65 | 0.73 | 0.79 | 0.67 |
| 0.70 | 0.78 | 0.83 | 0.84 |
| 0.75 | 0.75 | 0.81 | 0.87 |

| Pair | Mean ELF where the density is least |
| --- | --- |
| Mo–O | 0.32 |
| Sn–O | 0.28 |
| Sr–O | 0.06 |

Its maxima above 0.6 that lie over 0.45 Å from every nucleus mark bonding pairs, lone pairs, or the closed outer shell of an anion or a cation. One this close to a heavy atom can lie inside its core. In a void with almost no density the function is unreliable. Those over 0.5 Å beyond the nearest atom's covalent radius aren't listed. This is the highest beside each site.

| Nearest site | ELF | Fractional position | Distance (Å) | Next nearest | Its distance (Å) |
| --- | --- | --- | --- | --- | --- |
| Sr1 | 0.90 | 0.062 0.604 0.783 | 0.69 | O23 | 2.25 |
| Sr2 | 0.90 | 0.312 0.542 0.217 | 0.69 | O18 | 2.22 |
| Sr3 | 0.90 | 0.833 0.958 0.233 | 0.70 | O3 | 2.19 |
| O2 | 0.88 | 0.479 0.604 0.367 | 0.58 | O17 | 2.11 |
| O7 | 0.88 | 0.958 0.021 0.000 | 0.63 | Sr3 | 2.05 |
| O23 | 0.88 | 0.000 0.396 0.817 | 0.62 | Sr1 | 1.95 |
| O9 | 0.88 | 0.354 0.500 0.933 | 0.60 | Sr2 | 2.21 |
| O15 | 0.87 | 0.396 0.292 0.117 | 0.58 | Sr2 | 2.08 |
| O21 | 0.87 | 0.854 0.708 0.933 | 0.58 | Sr1 | 2.16 |
| O12 | 0.87 | 0.250 0.917 0.317 | 0.61 | Mo5 | 1.69 |
| O22 | 0.87 | 0.750 0.625 0.633 | 0.59 | Mo3 | 2.18 |
| O1 | 0.87 | 0.583 0.917 0.200 | 0.57 | Sr3 | 1.96 |
| O17 | 0.87 | 0.208 0.500 0.367 | 0.64 | Mo1 | 2.19 |
| Mo4 | 0.87 | 0.812 0.333 0.150 | 0.57 | O26 | 1.61 |
| O13 | 0.87 | 0.688 0.354 0.733 | 0.59 | Mo3 | 2.16 |
| O18 | 0.87 | 0.083 0.479 0.117 | 0.57 | Sr2 | 1.98 |
| O19 | 0.87 | 0.917 0.667 0.383 | 0.62 | Mo6 | 2.13 |
| O25 | 0.87 | 0.958 0.458 0.617 | 0.59 | Mo2 | 2.16 |
| O4 | 0.87 | 0.708 0.688 0.150 | 0.60 | Sr3 | 1.96 |
| O6 | 0.87 | 0.396 0.521 0.683 | 0.61 | Mo3 | 1.67 |
| O14 | 0.86 | 0.417 0.833 0.833 | 0.61 | Mo3 | 2.09 |
| O20 | 0.86 | 0.792 0.938 0.733 | 0.64 | Mo7 | 2.17 |
| O24 | 0.86 | 0.083 0.812 0.083 | 0.61 | Sr3 | 2.20 |
| O5 | 0.86 | 0.375 0.208 0.467 | 0.59 | Mo2 | 1.79 |
| O3 | 0.86 | 0.708 0.000 0.383 | 0.58 | Mo6 | 2.10 |
| Mo5 | 0.86 | 0.312 0.000 0.250 | 0.59 | O12 | 1.69 |
| Mo1 | 0.86 | 0.208 0.875 0.517 | 0.53 | O12 | 1.68 |
| O28 | 0.86 | 0.333 0.229 0.900 | 0.59 | Mo7 | 2.10 |
| O16 | 0.86 | 0.042 0.146 0.283 | 0.60 | Sr3 | 1.97 |
| O10 | 0.86 | 0.729 0.146 0.983 | 0.63 | Mo4 | 2.03 |
| Mo6 | 0.86 | 0.646 0.833 0.517 | 0.57 | O2 | 1.63 |
| O27 | 0.86 | 0.083 0.771 0.700 | 0.59 | Sr1 | 1.91 |
| Mo7 | 0.86 | 0.104 0.125 0.767 | 0.54 | O28 | 1.69 |
| O11 | 0.86 | 0.500 0.917 0.550 | 0.60 | Mo6 | 1.88 |
| O8 | 0.86 | 0.146 0.125 0.650 | 0.61 | Mo7 | 1.74 |
| Mo3 | 0.86 | 0.500 0.604 0.783 | 0.56 | O9 | 1.64 |
| O26 | 0.86 | 0.812 0.271 0.300 | 0.58 | Mo4 | 2.08 |
| Mo2 | 0.85 | 0.229 0.271 0.500 | 0.54 | O5 | 1.61 |

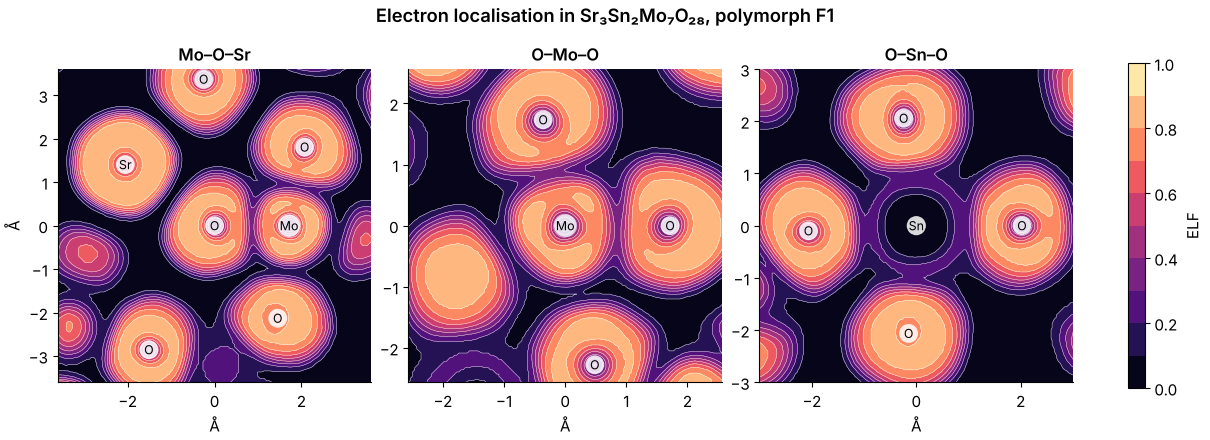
Ordering F1-1 (P1). The electron localisation function of the valence electrons in planes through Mo–O–Sr, O–Mo–O and O–Sn–O. Atoms within 0.35 Å of a plane are labelled, and values inside their cores mean nothing. Any specks or ragged edges where the density is low are numerical noise.

VASP averages an electron's electrostatic energy in the smooth density over a small sphere round each nucleus. Between atoms of one element, a lower energy tends to bind the core electrons more tightly. It isn't a core level, which also feels exchange and correlation, and the true shape of the atom's own shells inside its sphere. So calculated core levels can split by more or less. These are VASP's values in eV, with the atoms in order of atomic number.

```
 average (electrostatic) potential at core
       1-119.0095       2-119.2758       3-119.2120       4-119.5150       5-118.9476
       6-119.1491       7-119.3652       8-119.5670       9-119.1849      10-119.6895
      11-119.4424      12-119.2986      13-118.9984      14-119.2962      15-119.1472
      16-118.9125      17-119.7895      18-119.5625      19-119.6976      20-119.0167
      21-119.3613      22-118.7140      23-119.0591      24-118.8079      25-119.5275
      26-119.4301      27-119.1163      28-119.2398      29 -59.1537      30 -59.0136
      31 -59.3405      32-110.5766      33-110.6045      34-110.4756      35-110.3029
      36-110.1316      37-110.5021      38-110.2538      39 -81.2716      40 -81.2264
```

| Site | Energy at the core (eV) | Below the element's mean (eV) | Madelung potential of the Bader charges (V) | Of the nominal charges (V) |
| --- | --- | --- | --- | --- |
| Sr1 | -59.154 | -0.02 | -15.79 | -24.12 |
| Sr2 | -59.014 | -0.16 | -16.50 | -27.30 |
| Sr3 | -59.340 | +0.17 | -16.21 | -25.56 |
| Sn1 | -81.272 | +0.02 | -26.79 | -41.68 |
| Sn2 | -81.226 | -0.02 | -26.47 | -39.90 |
| Mo1 | -110.577 | +0.17 | -29.49 | -57.48 |
| Mo2 | -110.605 | +0.20 | -30.01 | -57.48 |
| Mo3 | -110.476 | +0.07 | -29.95 | -61.34 |
| Mo4 | -110.303 | -0.10 | -28.74 | -62.68 |
| Mo5 | -110.132 | -0.28 | -30.05 | -62.66 |
| Mo6 | -110.502 | +0.10 | -29.29 | -57.26 |
| Mo7 | -110.254 | -0.15 | -29.42 | -60.28 |
| O1 | -119.010 | -0.25 | +12.33 | +21.70 |
| O2 | -119.276 | +0.01 | +11.26 | +25.59 |
| O3 | -119.212 | -0.05 | +14.18 | +27.83 |
| O4 | -119.515 | +0.25 | +12.51 | +21.83 |
| O5 | -118.948 | -0.31 | +15.44 | +30.75 |
| O6 | -119.149 | -0.11 | +13.82 | +30.32 |
| O7 | -119.365 | +0.10 | +11.13 | +21.83 |
| O8 | -119.567 | +0.31 | +14.99 | +35.61 |
| O9 | -119.185 | -0.08 | +11.87 | +21.05 |
| O10 | -119.689 | +0.43 | +13.96 | +24.91 |
| O11 | -119.442 | +0.18 | +15.70 | +32.71 |
| O12 | -119.299 | +0.04 | +13.23 | +28.29 |
| O13 | -118.998 | -0.26 | +15.97 | +27.68 |
| O14 | -119.296 | +0.03 | +13.90 | +25.90 |
| O15 | -119.147 | -0.11 | +11.43 | +22.23 |
| O16 | -118.912 | -0.35 | +13.99 | +28.15 |
| O17 | -119.790 | +0.53 | +12.04 | +28.35 |
| O18 | -119.562 | +0.30 | +11.37 | +21.61 |
| O19 | -119.698 | +0.44 | +13.21 | +31.29 |
| O20 | -119.017 | -0.25 | +15.70 | +31.61 |
| O21 | -119.361 | +0.10 | +12.01 | +21.66 |
| O22 | -118.714 | -0.55 | +14.95 | +30.08 |
| O23 | -119.059 | -0.20 | +11.66 | +23.42 |
| O24 | -118.808 | -0.45 | +12.95 | +19.90 |
| O25 | -119.528 | +0.27 | +13.95 | +28.47 |
| O26 | -119.430 | +0.17 | +14.43 | +26.62 |
| O27 | -119.116 | -0.15 | +15.17 | +32.06 |
| O28 | -119.240 | -0.02 | +13.61 | +25.35 |

The Madelung potentials are Ewald sums over point charges at the other nuclei. A higher one binds electrons more tightly, but it leaves out the atom's own charge and the shapes of its neighbours, so it need not follow small shifts. Their energy, E = ½ Σ qV, is -14.99 eV per atom with the Bader charges and -56.11 with the nominal ones.

### Ordering F1-2 (P1)

The cell has 40 atoms, and these vectors in Å, which fix the axes x, y and z and all fractional coordinates: a₁ = (7.3941, -0.0063, -0.0145); a₂ = (1.0679, 7.3961, 0.0190); a₃ = (1.2179, 2.9522, 9.2994). The density is that of r²SCAN+rVV10 in VASP at 600 eV, on a 3×3×2 mesh of k-points, and is tabulated on a grid of 108×108×144 points.

```
       N       E                     dE             d eps       ncg     rms          rms(c)
DAV:   1    -0.549078303530E+03   -0.54908E+03   -0.78593E+00  6912   0.217E+01    0.143E+01
DAV:   2    -0.548883469483E+03    0.19483E+00   -0.17268E+00  7496   0.122E+01    0.109E+01
DAV:   3    -0.548871377784E+03    0.12092E-01   -0.30742E-01  7416   0.558E+00    0.539E+00
DAV:   4    -0.548846830706E+03    0.24547E-01   -0.10125E-01  7568   0.325E+00    0.234E+00
DAV:   5    -0.548846894462E+03   -0.63756E-04   -0.21022E-02  7720   0.120E+00    0.475E-01
DAV:   6    -0.548847027621E+03   -0.13316E-03   -0.30959E-03  7696   0.315E-01    0.436E-01
DAV:   7    -0.548847116510E+03   -0.88889E-04   -0.44904E-04  7256   0.158E-01    0.221E-01
DAV:   8    -0.548847084075E+03    0.32436E-04   -0.10968E-04  5328   0.122E-01    0.893E-02
DAV:   9    -0.548847078238E+03    0.58363E-05   -0.44156E-05  3896   0.593E-02
   1 F= -.54884708E+03 E0= -.54884708E+03  d E =-.671205E-49
```

This is critic2's table, with the atoms in order of atomic number. Volumes are in bohr³, each of 0.14818 Å³. The last column has the valence electrons in each basin, and the columns cp, ncp and mult, which label the sites, aren't used. Nor are Pop and Lap, the sums of the whole density and its Laplacian, which the cusps spoil.

```
* Integrated atomic properties
# Integrable properties 1 to 4
# Id   cp   ncp   Name  Z   mult     Volume            Pop             Lap          electrons
  1    1    1      O    8   --   9.71893763E+01  9.10077497E+00  1.09980970E+01  6.99165893E+00
  2    2    2      O    8   --   9.30482325E+01  9.14172406E+00  2.08189204E+00  7.16654462E+00
  3    3    3      O    8   --   9.12759980E+01  8.98596479E+00 -2.11019968E-01  7.01011939E+00
  4    4    4      O    8   --   9.44795611E+01  8.91595170E+00 -2.34765298E-01  6.86608603E+00
  5    5    5      O    8   --   7.91177857E+01  9.08356432E+00  7.58549321E-01  7.09527451E+00
  6    6    6      O    8   --   8.09313922E+01  9.04854079E+00 -6.01269823E+00  7.07007359E+00
  7    7    7      O    8   --   9.20884885E+01  8.96977381E+00  1.69608462E+00  6.96574399E+00
  8    8    8      O    8   --   8.30131206E+01  9.05851398E+00 -5.88671408E-01  7.05986496E+00
  9    9    9      O    8   --   9.09515295E+01  8.92945124E+00 -9.64563583E+00  6.95092886E+00
  10   10   10     O    8   --   1.05295479E+02  9.06037161E+00 -1.73101316E-02  7.11490683E+00
  11   11   11     O    8   --   8.65730562E+01  9.21805841E+00  7.12076380E-02  7.23692916E+00
  12   12   12     O    8   --   8.49543952E+01  9.02166957E+00 -9.55345901E-01  7.03482443E+00
  13   13   13     O    8   --   8.84070681E+01  9.19400338E+00 -1.54206602E+01  7.20927207E+00
  14   14   14     O    8   --   1.00151311E+02  9.06211595E+00 -6.27082500E+01  7.09246891E+00
  15   15   15     O    8   --   1.01049354E+02  8.92592050E+00 -1.26503159E+00  6.94321585E+00
  16   16   16     O    8   --   8.63074079E+01  9.06025036E+00  2.29950710E-01  7.08922042E+00
  17   17   17     O    8   --   9.00312928E+01  8.93596505E+00 -6.66461140E-02  6.92912587E+00
  18   18   18     O    8   --   9.20849501E+01  9.00493503E+00  3.28717107E-01  7.01137271E+00
  19   19   19     O    8   --   8.71149070E+01  9.11837205E+00 -2.70920528E-01  7.13983234E+00
  20   20   20     O    8   --   8.70398740E+01  9.21011281E+00 -7.77378804E-01  7.23254870E+00
  21   21   21     O    8   --   9.41608368E+01  8.95708713E+00  4.38746116E+00  6.98945552E+00
  22   22   22     O    8   --   8.68054271E+01  9.21954235E+00 -2.44523435E-01  7.19639288E+00
  23   23   23     O    8   --   1.00721785E+02  8.97612139E+00 -2.09467377E+00  6.97974870E+00
  24   24   24     O    8   --   9.06374597E+01  9.12698808E+00 -1.67773806E+00  7.03995111E+00
  25   25   25     O    8   --   8.79781879E+01  9.07236405E+00  5.54792668E-01  7.03692580E+00
  26   26   26     O    8   --   8.54941077E+01  8.94941357E+00  3.36053040E-01  6.96953157E+00
  27   27   27     O    8   --   8.34202276E+01  9.18890252E+00 -1.48694378E+00  7.12864232E+00
  28   28   28     O    8   --   8.77598412E+01  9.09337636E+00 -1.79863436E+00  7.11377484E+00
  29   29   29     Sr   38  --   1.05995652E+02  3.66574849E+01 -3.77847933E+00  8.33553274E+00
  30   30   30     Sr   38  --   1.12248582E+02  3.65621737E+01  7.42795075E+00  8.30427707E+00
  31   31   31     Sr   38  --   1.10264656E+02  3.49672645E+01  6.91122209E-01  8.31215576E+00
  32   32   32     Mo   42  --   6.14504979E+01  3.75759638E+01  3.04627959E-01  1.11997906E+01
  33   33   33     Mo   42  --   6.09295733E+01  3.76297850E+01 -8.74990481E-01  1.12088853E+01
  34   34   34     Mo   42  --   6.12752391E+01  1.37054867E+02  8.25681109E+01  1.12102216E+01
  35   35   35     Mo   42  --   6.64438896E+01  3.76710655E+01 -6.75570940E-01  1.12906704E+01
  36   36   36     Mo   42  --   6.19248565E+01  3.76520544E+01 -2.63863668E-01  1.12560031E+01
  37   37   37     Mo   42  --   5.98919190E+01  3.77225958E+01 -2.37760894E+00  1.11785093E+01
  38   38   38     Mo   42  --   6.04985616E+01  4.10846578E+01  1.93202925E+00  1.12062977E+01
  39   39   39     Sn   50  --   7.08225883E+01  4.55589531E+01 -2.32313863E-01  1.14067332E+01
  40   40   40     Sn   50  --   7.03306281E+01  4.58736053E+01 -6.86971704E-01  1.14264889E+01
------------------------------------------------------------------------------------------------
  Sum                            3.43015910E+03  8.19640301E+02 -3.88844512E-12  3.24000001E+02
```

critic2 took 6.6 s, reading the grids included, with 16 threads (Intel(R) Xeon(R) Processor).

The basins hold 324.000 of the cell's 324 valence electrons, and fill 508.30 of its 508.30 Å³. An atom's charge is the valence count that the calculation gives it, less the electrons N in its basin. Its radius is that of a sphere of the basin's volume.

| Site | Atoms | Fractional position | Valence | N | Charge (e) | Volume (Å³) | Radius (Å) |
| --- | --- | --- | --- | --- | --- | --- | --- |
| Sr1 | 1 | 0.103 0.159 0.164 | 10 | 8.335 | +1.665 | 15.71 | 1.55 |
| Sr2 | 1 | 0.304 0.629 0.874 | 10 | 8.304 | +1.696 | 16.63 | 1.58 |
| Sr3 | 1 | 0.850 0.131 0.857 | 10 | 8.312 | +1.688 | 16.34 | 1.57 |
| Sn1 | 1 | 0.561 0.667 0.212 | 14 | 11.407 | +2.593 | 10.49 | 1.36 |
| Sn2 | 1 | 0.687 0.719 0.492 | 14 | 11.427 | +2.573 | 10.42 | 1.36 |
| Mo1 | 1 | 0.181 0.714 0.516 | 14 | 11.200 | +2.800 | 9.11 | 1.30 |
| Mo2 | 1 | 0.157 0.228 0.476 | 14 | 11.209 | +2.791 | 9.03 | 1.29 |
| Mo3 | 1 | 0.565 0.176 0.195 | 14 | 11.210 | +2.790 | 9.08 | 1.29 |
| Mo4 | 1 | 0.781 0.691 0.822 | 14 | 11.291 | +2.709 | 9.85 | 1.33 |
| Mo5 | 1 | 0.329 0.203 0.783 | 14 | 11.256 | +2.744 | 9.18 | 1.30 |
| Mo6 | 1 | 0.669 0.207 0.507 | 14 | 11.178 | +2.822 | 8.88 | 1.28 |
| Mo7 | 1 | 0.064 0.688 0.194 | 14 | 11.206 | +2.794 | 8.97 | 1.29 |
| O1 | 1 | 0.529 0.278 0.813 | 6 | 6.992 | -0.992 | 14.40 | 1.51 |
| O2 | 1 | 0.594 0.707 0.698 | 6 | 7.167 | -1.167 | 13.79 | 1.49 |
| O3 | 1 | 0.725 0.412 0.541 | 6 | 7.010 | -1.010 | 13.53 | 1.48 |
| O4 | 1 | 0.853 0.456 0.860 | 6 | 6.866 | -0.866 | 14.00 | 1.50 |
| O5 | 1 | 0.423 0.225 0.564 | 6 | 7.095 | -1.095 | 11.72 | 1.41 |
| O6 | 1 | 0.315 0.172 0.338 | 6 | 7.070 | -1.070 | 11.99 | 1.42 |
| O7 | 1 | 0.015 0.897 0.057 | 6 | 6.966 | -0.966 | 13.65 | 1.48 |
| O8 | 1 | 0.134 0.481 0.410 | 6 | 7.060 | -1.060 | 12.30 | 1.43 |
| O9 | 1 | 0.428 0.346 0.074 | 6 | 6.951 | -0.951 | 13.48 | 1.48 |
| O10 | 1 | 0.653 0.709 0.990 | 6 | 7.115 | -1.115 | 15.60 | 1.55 |
| O11 | 1 | 0.449 0.687 0.415 | 6 | 7.237 | -1.237 | 12.83 | 1.45 |
| O12 | 1 | 0.257 0.513 0.660 | 6 | 7.035 | -1.035 | 12.59 | 1.44 |
| O13 | 1 | 0.613 0.372 0.295 | 6 | 7.209 | -1.209 | 13.10 | 1.46 |
| O14 | 1 | 0.506 0.964 0.163 | 6 | 7.093 | -1.093 | 14.84 | 1.52 |
| O15 | 1 | 0.360 0.958 0.845 | 6 | 6.943 | -0.943 | 14.97 | 1.53 |
| O16 | 1 | 0.105 0.197 0.668 | 6 | 7.089 | -1.089 | 12.79 | 1.45 |
| O17 | 1 | 0.224 0.900 0.574 | 6 | 6.929 | -0.929 | 13.34 | 1.47 |
| O18 | 1 | 0.981 0.793 0.822 | 6 | 7.011 | -1.011 | 13.65 | 1.48 |
| O19 | 1 | 0.928 0.705 0.580 | 6 | 7.140 | -1.140 | 12.91 | 1.46 |
| O20 | 1 | 0.800 0.698 0.291 | 6 | 7.232 | -1.232 | 12.90 | 1.45 |
| O21 | 1 | 0.784 0.187 0.107 | 6 | 6.989 | -0.989 | 13.95 | 1.49 |
| O22 | 1 | 0.655 0.016 0.403 | 6 | 7.196 | -1.196 | 12.86 | 1.45 |
| O23 | 1 | 0.020 0.505 0.131 | 6 | 6.980 | -0.980 | 14.93 | 1.53 |
| O24 | 1 | 0.168 0.267 0.911 | 6 | 7.040 | -1.040 | 13.43 | 1.47 |
| O25 | 1 | 0.954 0.182 0.418 | 6 | 7.037 | -1.037 | 13.04 | 1.46 |
| O26 | 1 | 0.736 0.028 0.662 | 6 | 6.970 | -0.970 | 12.67 | 1.45 |
| O27 | 1 | 0.111 0.831 0.328 | 6 | 7.129 | -1.129 | 12.36 | 1.43 |
| O28 | 1 | 0.314 0.661 0.149 | 6 | 7.114 | -1.114 | 13.00 | 1.46 |

For an error bar the charges were found again in r²SCAN with lighter settings: 500 eV, a 2×2×2 mesh, a grid of 90×90×120 points and no rVV10.

```
* Integrated atomic properties
# Integrable properties 1 to 4
# Id   cp   ncp   Name  Z   mult     Volume            Pop             Lap          electrons
  1    1    1      O    8   --   9.72007868E+01  8.93223648E+00  5.90616655E-01  6.98863783E+00
  2    2    2      O    8   --   9.31015837E+01  9.08494492E+00 -1.59437633E+00  7.16509271E+00
  3    3    3      O    8   --   9.11694686E+01  9.09975335E+00  1.70606388E+00  7.00704367E+00
  4    4    4      O    8   --   9.43468444E+01  8.97021262E+00 -3.40171666E+00  6.86177584E+00
  5    5    5      O    8   --   7.90727559E+01  9.13371046E+00  7.61097045E-01  7.09435722E+00
  6    6    6      O    8   --   8.08624341E+01  8.97260435E+00 -1.43205255E-01  7.06797513E+00
  7    7    7      O    8   --   9.20362352E+01  8.91983396E+00  3.02573266E-01  6.96204336E+00
  8    8    8      O    8   --   8.29041963E+01  9.03944978E+00 -2.59973279E-01  7.05719418E+00
  9    9    9      O    8   --   9.08074984E+01  8.93076344E+00 -2.80973195E-01  6.94690761E+00
  10   10   10     O    8   --   1.05217004E+02  9.08202996E+00 -1.96613437E-02  7.11267924E+00
  11   11   11     O    8   --   8.65041409E+01  9.22218333E+00  3.78635671E-01  7.23699740E+00
  12   12   12     O    8   --   8.48360625E+01  9.07661353E+00  4.12116307E-01  7.03198441E+00
  13   13   13     O    8   --   8.83522562E+01  9.16197702E+00  2.72817383E-01  7.20987588E+00
  14   14   14     O    8   --   9.99893624E+01  9.00289753E+00  1.52596416E+00  7.08956488E+00
  15   15   15     O    8   --   1.00947165E+02  8.85456595E+00 -5.50056206E-01  6.93942192E+00
  16   16   16     O    8   --   8.63132245E+01  9.05837015E+00  1.46251527E+00  7.08768920E+00
  17   17   17     O    8   --   8.98834276E+01  9.14161405E+00  8.22701788E-02  6.92548341E+00
  18   18   18     O    8   --   9.20517965E+01  8.94438282E+00  2.57844865E-01  7.00800315E+00
  19   19   19     O    8   --   8.70897503E+01  9.04000679E+00  8.18451251E-01  7.13794333E+00
  20   20   20     O    8   --   8.69756284E+01  9.40251142E+00  1.10699434E+00  7.23284879E+00
  21   21   21     O    8   --   9.40851849E+01  8.93800517E+00 -7.71593199E-01  6.98594253E+00
  22   22   22     O    8   --   8.67820562E+01  9.15407101E+00 -1.37425843E+00  7.19669531E+00
  23   23   23     O    8   --   1.00595396E+02  8.92373469E+00  1.48249412E+00  6.97611318E+00
  24   24   24     O    8   --   9.05293226E+01  9.11425468E+00 -4.25613436E-01  7.03678335E+00
  25   25   25     O    8   --   8.79498165E+01  9.00836013E+00  6.87350267E-01  7.03516553E+00
  26   26   26     O    8   --   8.53704701E+01  8.89311143E+00 -2.71628019E-02  6.96570027E+00
  27   27   27     O    8   --   8.34418586E+01  9.18076572E+00  2.21367077E-01  7.12729020E+00
  28   28   28     O    8   --   8.76780600E+01  9.07772995E+00  3.44257213E-01  7.11142089E+00
  29   29   29     Sr   38  --   1.06099304E+02  3.51665711E+01 -2.51594375E+00  8.33476297E+00
  30   30   30     Sr   38  --   1.12293168E+02  3.46589874E+01 -5.81621697E-01  8.30335594E+00
  31   31   31     Sr   38  --   1.10416602E+02  3.47127201E+01  3.01356719E+00  8.31158274E+00
  32   32   32     Mo   42  --   6.16651292E+01  3.79216120E+01 -1.22184846E+00  1.12096861E+01
  33   33   33     Mo   42  --   6.11214838E+01  3.77073513E+01  2.24117969E-02  1.12187533E+01
  34   34   34     Mo   42  --   6.14459014E+01  3.85304407E+01 -3.51226879E+00  1.12188110E+01
  35   35   35     Mo   42  --   6.66997361E+01  3.76136443E+01  1.18846448E+00  1.13027707E+01
  36   36   36     Mo   42  --   6.21486947E+01  3.78053198E+01 -2.34301523E-01  1.12657119E+01
  37   37   37     Mo   42  --   6.00435523E+01  3.75992032E+01 -5.29918835E-01  1.11858932E+01
  38   38   38     Mo   42  --   6.06933259E+01  3.85122121E+01 -8.47771139E-01  1.12152592E+01
  39   39   39     Sn   50  --   7.09762460E+01  4.49047555E+01  2.06312108E+00  1.14076547E+01
  40   40   40     Sn   50  --   7.04621657E+01  4.64517093E+01 -4.08729166E-01  1.14271279E+01
------------------------------------------------------------------------------------------------
  Sum                            3.43015910E+03  7.14945222E+02 -2.41606735E-12  3.24000000E+02
```

critic2 took 3.7 s, reading the grids included, with 16 threads (AMD EPYC).

Then they were found with those settings in the hybrid HSE06.

```
       N       E                     dE             d eps       ncg     rms          rms(c)
DAV:   1    -0.403802718555E+03   -0.40380E+03   -0.58563E+00  5180   0.152E+01    0.484E+00
DAV:   2    -0.403837441456E+03   -0.34723E-01   -0.66902E-01  5884   0.593E+00    0.569E+00
DAV:   3    -0.403809822753E+03    0.27619E-01   -0.10742E-01  5408   0.169E+00    0.593E+00
DAV:   4    -0.403807076965E+03    0.27458E-02   -0.32083E-02  5240   0.105E+00    0.512E+00
DAV:   5    -0.403804208824E+03    0.28681E-02   -0.10225E-02  4300   0.620E-01    0.413E+00
DAV:   6    -0.403803257496E+03    0.95133E-03   -0.22798E-03  2360   0.491E-01    0.314E+00
DAV:   7    -0.403802840985E+03    0.41651E-03   -0.11631E-03  2128   0.562E-01    0.236E+00
DAV:   8    -0.403802673983E+03    0.16700E-03   -0.13836E-03  1884   0.487E-01    0.179E+00
DAV:   9    -0.403802648260E+03    0.25723E-04   -0.10830E-03  1844   0.589E-01    0.135E+00
DAV:  10    -0.403802694138E+03   -0.45879E-04   -0.10991E-03  1732   0.451E-01    0.102E+00
DAV:  11    -0.403802762595E+03   -0.68457E-04   -0.92284E-04  1696   0.562E-01    0.776E-01
DAV:  12    -0.403802840297E+03   -0.77702E-04   -0.87378E-04  1636   0.389E-01    0.597E-01
DAV:  13    -0.403802908585E+03   -0.68288E-04   -0.71824E-04  1624   0.512E-01    0.455E-01
DAV:  14    -0.403802973744E+03   -0.65159E-04   -0.66235E-04  1612   0.325E-01
   1 F= -.40380297E+03 E0= -.40380297E+03  d E =-.455629E-48
```

```
* Integrated atomic properties
# Integrable properties 1 to 4
# Id   cp   ncp   Name  Z   mult     Volume            Pop             Lap          electrons
  1    1    1      O    8   --   9.73816718E+01  8.94976086E+00  5.82809311E-01  7.00628078E+00
  2    2    2      O    8   --   9.33339760E+01  9.10484352E+00 -1.60369699E+00  7.18475103E+00
  3    3    3      O    8   --   9.13260465E+01  9.11430857E+00  1.61235799E+00  7.02176426E+00
  4    4    4      O    8   --   9.45184774E+01  8.98363076E+00 -3.45183259E+00  6.87556943E+00
  5    5    5      O    8   --   7.92317815E+01  9.15864411E+00  7.43161845E-01  7.11884917E+00
  6    6    6      O    8   --   8.09593539E+01  8.99155161E+00 -1.14387491E-01  7.08662035E+00
  7    7    7      O    8   --   9.21625044E+01  8.93328175E+00  4.21295478E-01  6.97579878E+00
  8    8    8      O    8   --   8.30288833E+01  9.05958216E+00 -3.02284273E-01  7.07696039E+00
  9    9    9      O    8   --   9.09389393E+01  8.94554844E+00 -3.12456722E-01  6.96193507E+00
  10   10   10     O    8   --   1.05532246E+02  9.10164510E+00 -4.36836159E-02  7.13235187E+00
  11   11   11     O    8   --   8.66059737E+01  9.23738174E+00  4.25213688E-01  7.25182853E+00
  12   12   12     O    8   --   8.49281732E+01  9.09314841E+00  4.17841776E-01  7.04849853E+00
  13   13   13     O    8   --   8.85245011E+01  9.18374310E+00  3.21695651E-01  7.23128827E+00
  14   14   14     O    8   --   1.00246286E+02  9.02186686E+00  1.76755096E+00  7.10826970E+00
  15   15   15     O    8   --   1.01156631E+02  8.87030837E+00 -5.52140247E-01  6.95528274E+00
  16   16   16     O    8   --   8.64537497E+01  9.07887756E+00  1.49671844E+00  7.10806274E+00
  17   17   17     O    8   --   9.00160258E+01  9.15586143E+00  1.64292180E-01  6.94016931E+00
  18   18   18     O    8   --   9.22369355E+01  8.96290771E+00  2.21177091E-01  7.02657024E+00
  19   19   19     O    8   --   8.72393584E+01  9.06078920E+00  7.96876093E-01  7.15818453E+00
  20   20   20     O    8   --   8.70871912E+01  9.41805904E+00  1.14442561E+00  7.24810793E+00
  21   21   21     O    8   --   9.42534044E+01  8.95387219E+00 -7.76362185E-01  7.00210836E+00
  22   22   22     O    8   --   8.69801995E+01  9.17554369E+00 -1.34601082E+00  7.21784933E+00
  23   23   23     O    8   --   1.00775881E+02  8.93679288E+00  1.67144463E+00  6.98950726E+00
  24   24   24     O    8   --   9.07376675E+01  9.13410898E+00 -4.38482397E-01  7.05674492E+00
  25   25   25     O    8   --   8.80677404E+01  9.02604659E+00  7.90385954E-01  7.05312083E+00
  26   26   26     O    8   --   8.54254464E+01  8.90668276E+00 -4.90150761E-02  6.97971298E+00
  27   27   27     O    8   --   8.36536232E+01  9.20481769E+00 -8.39586328E-02  7.15110486E+00
  28   28   28     O    8   --   8.78368568E+01  9.09664542E+00  2.24645345E-01  7.12991251E+00
  29   29   29     Sr   38  --   1.05854950E+02  3.51581173E+01 -2.53300921E+00  8.32689936E+00
  30   30   30     Sr   38  --   1.12074514E+02  3.46506967E+01 -4.83507861E-01  8.29532235E+00
  31   31   31     Sr   38  --   1.10203518E+02  3.47043326E+01  3.05977381E+00  8.30388194E+00
  32   32   32     Mo   42  --   6.12203200E+01  3.78559875E+01 -1.30573830E+00  1.11437615E+01
  33   33   33     Mo   42  --   6.06552381E+01  3.76404337E+01 -8.93274096E-02  1.11518520E+01
  34   34   34     Mo   42  --   6.10739368E+01  3.84705633E+01 -3.83436323E+00  1.11584374E+01
  35   35   35     Mo   42  --   6.61797944E+01  3.75525347E+01  1.14968465E+00  1.12412176E+01
  36   36   36     Mo   42  --   6.17792693E+01  3.77484609E+01 -3.08655101E-01  1.12088151E+01
  37   37   37     Mo   42  --   5.96153731E+01  3.75319933E+01 -5.05703409E-01  1.11181674E+01
  38   38   38     Mo   42  --   6.03222617E+01  3.84512803E+01 -7.22853926E-01  1.11538042E+01
  39   39   39     Sn   50  --   7.05102703E+01  4.48864041E+01  2.10439668E+00  1.13899224E+01
  40   40   40     Sn   50  --   7.00301230E+01  4.64346215E+01 -2.58277703E-01  1.14107140E+01
------------------------------------------------------------------------------------------------
  Sum                            3.43015910E+03  7.14945676E+02 -1.44206869E-12  3.24000000E+02
```

The error bar is the root of the sum of the squares of the two changes in each element's mean. It covers the settings and the choice between these two functionals, and not the choice of how to divide space.

| Element | First run (e) | Lighter settings (e) | HSE06 (e) | ± |
| --- | --- | --- | --- | --- |
| Sr | +1.683 | +1.683 | +1.691 | 0.008 |
| Sn | +2.583 | +2.583 | +2.600 | 0.017 |
| Mo | +2.779 | +2.769 | +2.832 | 0.064 |
| O | -1.059 | -1.057 | -1.075 | 0.018 |

Hirshfeld's rule divides space otherwise. It shares the density at each point among the atoms in proportion to their free, neutral densities, and usually gives smaller charges. Here it was applied to the smooth valence density of the first run.

```
* Integrated atomic properties
# Integrable properties 1 to 4
# Id   cp   ncp   Name  Z   mult     Volume            Pop             Lap          electrons
  1    1    1      O    8   --   6.36500085E+01  8.41143348E+00 -2.00790701E+00  6.30014701E+00
  2    2    2      O    8   --   5.90196691E+01  8.31684316E+00 -2.27896586E+00  6.33838574E+00
  3    3    3      O    8   --   6.01026306E+01  8.25323122E+00 -2.10469230E+00  6.27419091E+00
  4    4    4      O    8   --   6.34136507E+01  8.29098102E+00 -1.85197145E+00  6.23797431E+00
  5    5    5      O    8   --   5.33967788E+01  8.31345784E+00 -2.24281068E+00  6.32408816E+00
  6    6    6      O    8   --   5.52263371E+01  8.31202954E+00 -2.17326006E+00  6.33193733E+00
  7    7    7      O    8   --   6.06564195E+01  8.27236858E+00 -2.06976687E+00  6.26598352E+00
  8    8    8      O    8   --   5.56148849E+01  8.31442377E+00 -2.18032630E+00  6.31437867E+00
  9    9    9      O    8   --   6.12916963E+01  8.25460907E+00 -2.08403270E+00  6.27387329E+00
  10   10   10     O    8   --   6.26996555E+01  8.24936270E+00 -2.25075574E+00  6.30101855E+00
  11   11   11     O    8   --   5.48900367E+01  8.32378939E+00 -2.41721045E+00  6.33838885E+00
  12   12   12     O    8   --   5.74981416E+01  8.30016171E+00 -2.12258551E+00  6.31176449E+00
  13   13   13     O    8   --   5.57558204E+01  8.33792675E+00 -2.40052666E+00  6.35088803E+00
  14   14   14     O    8   --   6.12903196E+01  8.26989145E+00 -2.28846012E+00  6.29701019E+00
  15   15   15     O    8   --   6.62119560E+01  8.26951635E+00 -1.91132647E+00  6.28426047E+00
  16   16   16     O    8   --   5.68149623E+01  8.30467596E+00 -2.20099493E+00  6.33214761E+00
  17   17   17     O    8   --   6.14500765E+01  8.26282338E+00 -1.96230677E+00  6.25391187E+00
  18   18   18     O    8   --   6.15434922E+01  8.30913894E+00 -2.02803713E+00  6.31362963E+00
  19   19   19     O    8   --   5.62010776E+01  8.30504684E+00 -2.27969281E+00  6.32343140E+00
  20   20   20     O    8   --   5.45268273E+01  8.30877207E+00 -2.44841551E+00  6.32679461E+00
  21   21   21     O    8   --   6.14233589E+01  8.26018395E+00 -2.13075116E+00  6.29005986E+00
  22   22   22     O    8   --   5.50181730E+01  8.36890575E+00 -2.40319313E+00  6.34345670E+00
  23   23   23     O    8   --   6.52160275E+01  8.28227211E+00 -2.02008474E+00  6.28375731E+00
  24   24   24     O    8   --   5.89391249E+01  8.39126820E+00 -2.16341657E+00  6.30202321E+00
  25   25   25     O    8   --   5.85930750E+01  8.33402605E+00 -2.15333780E+00  6.29694665E+00
  26   26   26     O    8   --   5.86465321E+01  8.26398369E+00 -2.03001584E+00  6.28212327E+00
  27   27   27     O    8   --   5.50858356E+01  8.41522700E+00 -2.26545851E+00  6.35367979E+00
  28   28   28     O    8   --   5.65236364E+01  8.28465728E+00 -2.26515325E+00  6.30108654E+00
  29   29   29     Sr   38  --   1.85030718E+02  3.80037188E+01  4.72760693E+00  9.68121434E+00
  30   30   30     Sr   38  --   1.91835603E+02  3.78965478E+01  4.71600364E+00  9.63667541E+00
  31   31   31     Sr   38  --   1.93045168E+02  3.62994587E+01  4.74214588E+00  9.64346331E+00
  32   32   32     Mo   42  --   1.29865108E+02  3.94905700E+01  5.26478799E+00  1.31193024E+01
  33   33   33     Mo   42  --   1.28362219E+02  3.95388747E+01  5.24271490E+00  1.31240414E+01
  34   34   34     Mo   42  --   1.32225116E+02  1.38960723E+02  5.47208010E+00  1.31214510E+01
  35   35   35     Mo   42  --   1.39470034E+02  3.94853189E+01  4.85458530E+00  1.31108758E+01
  36   36   36     Mo   42  --   1.32082924E+02  3.95316956E+01  5.05960649E+00  1.31425432E+01
  37   37   37     Mo   42  --   1.27303419E+02  3.96603388E+01  5.34413496E+00  1.31207433E+01
  38   38   38     Mo   42  --   1.29461103E+02  4.29906995E+01  5.15330624E+00  1.31176496E+01
  39   39   39     Sn   50  --   1.47472674E+02  4.74370627E+01  5.06698964E+00  1.33009855E+01
  40   40   40     Sn   50  --   1.43304805E+02  4.77642845E+01  5.09149426E+00  1.33337176E+01
------------------------------------------------------------------------------------------------
  Sum                            3.43015910E+03  8.19640301E+02  2.66392863E-09  3.24000001E+02
```

critic2 took 14.9 s, reading the grids included, with 16 threads (Intel(R) Xeon(R) Processor).

| Element | Valence | Mean N | Hirshfeld charge (e) | Bader charge (e) |
| --- | --- | --- | --- | --- |
| Sr | 10 | 9.654 | +0.346 | +1.683 |
| Sn | 14 | 13.317 | +0.683 | +2.583 |
| Mo | 14 | 13.122 | +0.878 | +2.779 |
| O | 6 | 6.305 | -0.305 | -1.059 |

The nominal charges are oxidation states that were assumed with the composition, and not calculated, so they need not be this structure's. Against them the mean Bader charges are Sr +1.68 for +2 (84%), Sn +2.58 for +4 (65%), Mo +2.78 for +6 (46%) and O -1.06 for -2 (53%).

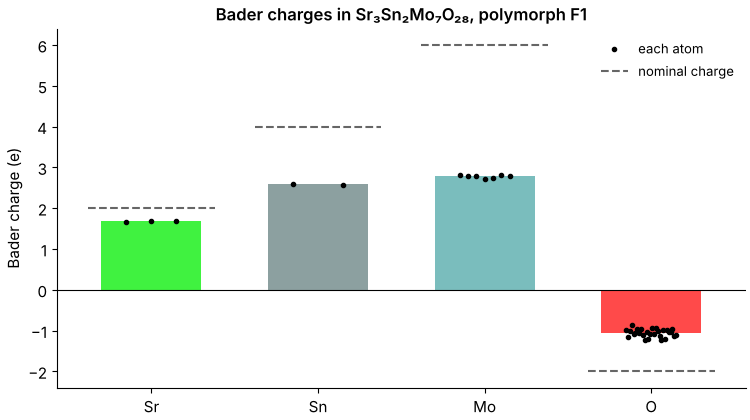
Ordering F1-2 (P1). The Bader charge of each atom (dots) and each element's mean (bars), with the assumed nominal charges (dashed).

Neighbours are pairs with no third atom in the sphere that they span, and within 1.2 times either atom's nearest distance, with each distance scaled by the two covalent radii. A contact with under a fifth of the density of the densest one between the same elements is left out, as is one whose line dips twice. Along each pair's straight line the density of all electrons was interpolated, and its least value found. That lies close to the bond critical point of an unbent bond. It is low where closed shells touch, and higher where electrons are shared. Its place divides the distance into two radii.

| Pair | Distance (Å) | In the cell | Least density (e/Å³) | First radius (Å) | Second radius (Å) |
| --- | --- | --- | --- | --- | --- |
| Mo4–O4 | 1.691 | 1 | 1.859 | 0.90 | 0.79 |
| Mo5–O15 | 1.725 | 1 | 1.693 | 0.91 | 0.81 |
| Mo1–O17 | 1.732 | 1 | 1.665 | 0.92 | 0.81 |
| Mo7–O7 | 1.733 | 1 | 1.657 | 0.92 | 0.81 |
| Mo3–O9 | 1.736 | 1 | 1.647 | 0.92 | 0.82 |
| Mo3–O21 | 1.738 | 1 | 1.638 | 0.92 | 0.82 |
| Mo5–O1 | 1.745 | 1 | 1.612 | 0.92 | 0.82 |
| Mo7–O23 | 1.746 | 1 | 1.607 | 0.93 | 0.82 |
| Mo6–O26 | 1.751 | 1 | 1.569 | 0.93 | 0.82 |
| Mo4–O18 | 1.759 | 1 | 1.572 | 0.93 | 0.83 |
| Mo5–O24 | 1.761 | 1 | 1.552 | 0.93 | 0.83 |
| Mo2–O25 | 1.780 | 1 | 1.462 | 0.94 | 0.84 |
| Mo1–O12 | 1.784 | 1 | 1.433 | 0.95 | 0.84 |
| Mo6–O3 | 1.785 | 1 | 1.418 | 0.95 | 0.84 |
| Mo2–O8 | 1.788 | 1 | 1.439 | 0.95 | 0.84 |
| Mo2–O6 | 1.798 | 1 | 1.380 | 0.95 | 0.85 |
| Mo2–O16 | 1.824 | 1 | 1.316 | 0.97 | 0.86 |
| Mo3–O14 | 1.826 | 1 | 1.274 | 0.97 | 0.86 |
| Mo6–O5 | 1.839 | 1 | 1.255 | 0.97 | 0.86 |
| Mo4–O10 | 1.840 | 1 | 1.218 | 0.98 | 0.86 |
| Mo7–O28 | 1.846 | 1 | 1.205 | 0.98 | 0.87 |
| Mo1–O27 | 1.883 | 1 | 1.129 | 1.00 | 0.89 |
| Mo1–O19 | 1.897 | 1 | 1.082 | 1.01 | 0.89 |
| Mo4–O2 | 1.919 | 1 | 1.044 | 1.02 | 0.90 |
| Mo6–O22 | 2.017 | 1 | 0.810 | 1.05 | 0.97 |
| Mo7–O27 | 2.030 | 1 | 0.775 | 1.06 | 0.97 |
| Mo7–O20 | 2.068 | 1 | 0.695 | 1.08 | 0.99 |
| Mo3–O13 | 2.100 | 1 | 0.665 | 1.09 | 1.01 |
| Mo6–O13 | 2.112 | 1 | 0.635 | 1.10 | 1.01 |
| Mo1–O11 | 2.122 | 1 | 0.614 | 1.10 | 1.02 |
| Mo5–O16 | 2.127 | 1 | 0.604 | 1.11 | 1.02 |
| Mo5–O5 | 2.142 | 1 | 0.580 | 1.11 | 1.03 |
| Mo3–O22 | 2.154 | 1 | 0.578 | 1.12 | 1.03 |
| Sn1–O28 | 2.008 | 1 | 0.743 | 1.02 | 0.98 |
| Sn2–O2 | 2.038 | 1 | 0.711 | 1.04 | 1.00 |
| Sn2–O19 | 2.052 | 1 | 0.682 | 1.05 | 1.01 |
| Sn2–O11 | 2.061 | 1 | 0.684 | 1.05 | 1.01 |
| Sn1–O20 | 2.086 | 1 | 0.645 | 1.06 | 1.02 |
| Sn1–O13 | 2.087 | 1 | 0.638 | 1.06 | 1.02 |
| Sn2–O20 | 2.089 | 1 | 0.636 | 1.07 | 1.02 |
| Sn2–O22 | 2.104 | 1 | 0.607 | 1.07 | 1.03 |
| Sn1–O14 | 2.106 | 1 | 0.592 | 1.07 | 1.03 |
| Sn1–O11 | 2.114 | 1 | 0.604 | 1.08 | 1.04 |
| Sn1–O10 | 2.143 | 1 | 0.541 | 1.09 | 1.05 |
| Sn2–O3 | 2.167 | 1 | 0.506 | 1.11 | 1.06 |
| Sr1–O24 | 2.373 | 1 | 0.309 | 1.26 | 1.12 |
| Sr3–O4 | 2.440 | 1 | 0.257 | 1.29 | 1.15 |
| Sr1–O21 | 2.455 | 1 | 0.254 | 1.28 | 1.18 |
| Sr1–O27 | 2.463 | 1 | 0.255 | 1.28 | 1.18 |
| Sr3–O16 | 2.465 | 1 | 0.247 | 1.28 | 1.18 |
| Sr2–O15 | 2.478 | 1 | 0.239 | 1.29 | 1.19 |
| Sr1–O6 | 2.490 | 1 | 0.248 | 1.29 | 1.20 |
| Sr3–O7 | 2.493 | 1 | 0.229 | 1.30 | 1.20 |
| Sr3–O1 | 2.495 | 1 | 0.233 | 1.30 | 1.20 |
| Sr1–O23 | 2.502 | 1 | 0.229 | 1.30 | 1.20 |
| Sr2–O9 | 2.537 | 1 | 0.207 | 1.32 | 1.22 |
| Sr2–O18 | 2.552 | 1 | 0.204 | 1.33 | 1.22 |
| Sr3–O26 | 2.553 | 1 | 0.203 | 1.33 | 1.23 |
| Sr2–O12 | 2.585 | 1 | 0.194 | 1.34 | 1.24 |
| Sr2–O2 | 2.597 | 1 | 0.187 | 1.35 | 1.25 |
| Sr3–O21 | 2.598 | 1 | 0.181 | 1.35 | 1.25 |
| Sr1–O25 | 2.654 | 1 | 0.166 | 1.38 | 1.27 |
| Sr1–O7 | 2.682 | 1 | 0.155 | 1.39 | 1.29 |
| Sr3–O18 | 2.688 | 1 | 0.153 | 1.40 | 1.29 |
| Sr2–O28 | 2.807 | 1 | 0.117 | 1.46 | 1.35 |
| Sr3–O24 | 2.853 | 1 | 0.106 | 1.48 | 1.37 |
| Sr2–O24 | 2.919 | 1 | 0.093 | 1.49 | 1.43 |

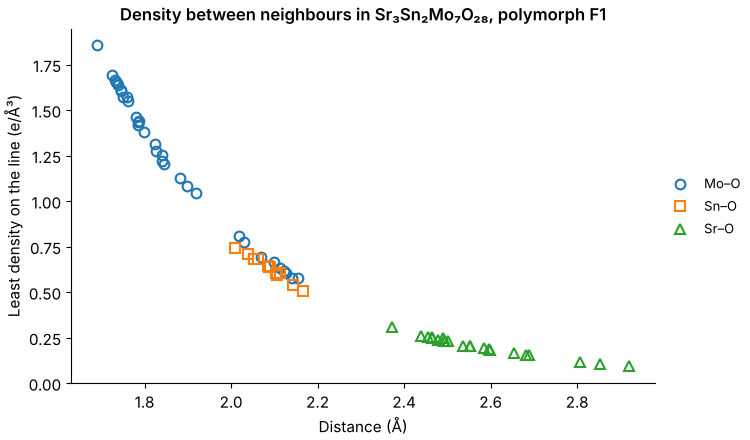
Ordering F1-2 (P1). The least electron density on the straight line between each pair of neighbours, against their distance.

This is the density in e/Å³ along the densest contact of each pair of elements, against the share of the way from the first atom to the second.

| Share | Mo–O, 1.69 Å | Sn–O, 2.01 Å | Sr–O, 2.37 Å |
| --- | --- | --- | --- |
| 0.15 | 81.8 | 33.8 | 21.7 |
| 0.20 | 21.3 | 22.2 | 5.93 |
| 0.25 | 9.38 | 12.5 | 3.26 |
| 0.30 | 6.42 | 6.01 | 2.09 |
| 0.35 | 4.58 | 2.85 | 1.27 |
| 0.40 | 3.2 | 1.47 | 0.74 |
| 0.45 | 2.34 | 0.914 | 0.449 |
| 0.50 | 1.93 | 0.749 | 0.324 |
| 0.55 | 1.87 | 0.791 | 0.32 |
| 0.60 | 2.1 | 0.994 | 0.423 |
| 0.65 | 2.6 | 1.39 | 0.664 |
| 0.70 | 3.4 | 2.03 | 1.13 |
| 0.75 | 4.5 | 3.03 | 1.97 |
| 0.80 | 5.88 | 4.45 | 3.37 |
| 0.85 | 7.9 | 6.24 | 5.42 |

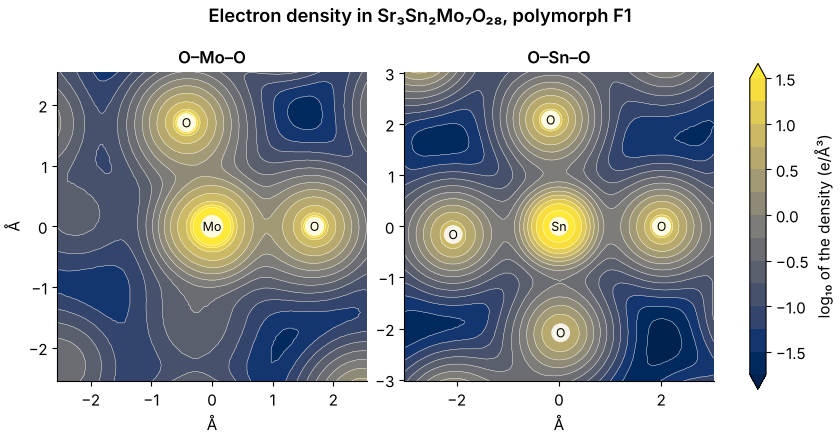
Ordering F1-2 (P1). The density of all electrons in planes through O–Mo–O and O–Sn–O, with contours a quarter of a decade apart. Atoms within 0.35 Å of a plane are labelled.

The electron localisation function, ELF, is near 1 where electrons pair, 0.5 in a uniform gas, and near 0 between closed shells. It was found from the smooth valence orbitals on a grid of 48×48×60 points, so it is only qualitative near a nucleus, and means nothing inside the cores. These are its values along the same lines.

| Share | Mo–O | Sn–O | Sr–O |
| --- | --- | --- | --- |
| 0.25 | 0.74 | 0.04 | 0.87 |
| 0.30 | 0.75 | 0.10 | 0.87 |
| 0.35 | 0.70 | 0.17 | 0.83 |
| 0.40 | 0.59 | 0.23 | 0.62 |
| 0.45 | 0.45 | 0.24 | 0.27 |
| 0.50 | 0.39 | 0.28 | 0.11 |
| 0.55 | 0.45 | 0.43 | 0.12 |
| 0.60 | 0.60 | 0.63 | 0.34 |
| 0.65 | 0.73 | 0.78 | 0.67 |
| 0.70 | 0.77 | 0.83 | 0.82 |
| 0.75 | 0.74 | 0.81 | 0.85 |

| Pair | Mean ELF where the density is least |
| --- | --- |
| Mo–O | 0.32 |
| Sn–O | 0.28 |
| Sr–O | 0.06 |

Its maxima above 0.6 that lie over 0.45 Å from every nucleus mark bonding pairs, lone pairs, or the closed outer shell of an anion or a cation. One this close to a heavy atom can lie inside its core. In a void with almost no density the function is unreliable. Those over 0.5 Å beyond the nearest atom's covalent radius aren't listed. This is the highest beside each site.

| Nearest site | ELF | Fractional position | Distance (Å) | Next nearest | Its distance (Å) |
| --- | --- | --- | --- | --- | --- |
| Sr2 | 0.90 | 0.292 0.688 0.800 | 0.73 | O12 | 2.23 |
| Sr3 | 0.90 | 0.812 0.208 0.800 | 0.72 | O1 | 2.08 |
| Sr1 | 0.89 | 0.188 0.104 0.150 | 0.72 | O24 | 2.29 |
| O23 | 0.88 | 0.000 0.438 0.117 | 0.61 | Sr1 | 2.04 |
| O15 | 0.88 | 0.354 0.875 0.867 | 0.60 | Sr2 | 1.91 |
| O4 | 0.88 | 0.875 0.375 0.867 | 0.59 | Sr3 | 1.89 |
| O9 | 0.88 | 0.375 0.417 0.050 | 0.61 | Sr2 | 2.01 |
| O1 | 0.88 | 0.604 0.292 0.817 | 0.59 | Sr3 | 2.04 |
| O7 | 0.87 | 0.000 0.958 0.000 | 0.61 | Sr3 | 1.92 |
| O21 | 0.87 | 0.854 0.208 0.083 | 0.57 | Sr1 | 2.03 |
| O11 | 0.87 | 0.458 0.604 0.450 | 0.61 | Sn2 | 2.13 |
| O26 | 0.87 | 0.771 0.958 0.700 | 0.58 | Mo4 | 1.97 |
| O17 | 0.87 | 0.250 0.896 0.633 | 0.63 | Mo1 | 2.18 |
| O18 | 0.87 | 0.021 0.854 0.783 | 0.58 | Mo4 | 2.22 |
| O12 | 0.87 | 0.292 0.438 0.683 | 0.57 | Mo5 | 1.72 |
| O20 | 0.87 | 0.812 0.771 0.250 | 0.58 | Mo7 | 1.94 |
| O25 | 0.87 | 0.938 0.167 0.367 | 0.59 | Sr1 | 2.22 |
| O2 | 0.87 | 0.542 0.771 0.700 | 0.57 | Mo4 | 2.17 |
| O24 | 0.87 | 0.146 0.333 0.933 | 0.60 | Sr1 | 2.24 |
| Mo4 | 0.86 | 0.750 0.771 0.817 | 0.60 | O10 | 1.71 |
| O14 | 0.86 | 0.438 0.979 0.133 | 0.60 | Mo3 | 2.12 |
| O19 | 0.86 | 0.917 0.646 0.633 | 0.58 | Mo4 | 2.09 |
| O6 | 0.86 | 0.396 0.146 0.333 | 0.60 | Mo3 | 1.72 |
| O28 | 0.86 | 0.333 0.604 0.117 | 0.60 | O9 | 2.11 |
| O8 | 0.86 | 0.146 0.542 0.433 | 0.58 | Mo1 | 1.79 |
| O5 | 0.86 | 0.354 0.250 0.533 | 0.60 | Mo2 | 1.67 |
| Mo1 | 0.86 | 0.167 0.646 0.500 | 0.61 | O12 | 1.73 |
| O22 | 0.86 | 0.708 0.021 0.350 | 0.61 | Mo3 | 1.93 |
| Mo2 | 0.86 | 0.167 0.146 0.500 | 0.58 | O17 | 1.76 |
| Mo7 | 0.86 | 0.083 0.625 0.233 | 0.52 | O23 | 1.68 |
| O27 | 0.86 | 0.104 0.917 0.317 | 0.61 | Sr1 | 1.95 |
| O16 | 0.86 | 0.062 0.146 0.717 | 0.60 | Sr3 | 1.95 |
| O13 | 0.86 | 0.688 0.375 0.267 | 0.59 | Sn1 | 2.17 |
| O3 | 0.86 | 0.771 0.479 0.533 | 0.62 | Sn2 | 1.74 |
| Mo3 | 0.86 | 0.604 0.125 0.233 | 0.53 | O22 | 1.67 |
| O10 | 0.86 | 0.646 0.792 0.983 | 0.60 | Mo4 | 2.07 |
| Mo5 | 0.86 | 0.271 0.167 0.783 | 0.54 | O15 | 1.56 |
| Mo6 | 0.85 | 0.646 0.271 0.467 | 0.53 | O13 | 1.65 |

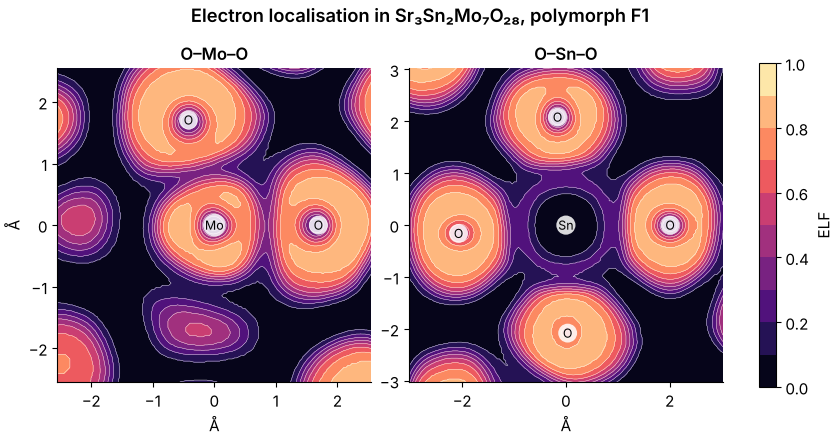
Ordering F1-2 (P1). The electron localisation function of the valence electrons in planes through O–Mo–O and O–Sn–O. Atoms within 0.35 Å of a plane are labelled, and values inside their cores mean nothing. Any specks or ragged edges where the density is low are numerical noise.

VASP averages an electron's electrostatic energy in the smooth density over a small sphere round each nucleus. Between atoms of one element, a lower energy tends to bind the core electrons more tightly. It isn't a core level, which also feels exchange and correlation, and the true shape of the atom's own shells inside its sphere. So calculated core levels can split by more or less. These are VASP's values in eV, with the atoms in order of atomic number.

```
 average (electrostatic) potential at core
       1-118.8140       2-118.7760       3-119.4185       4-119.4764       5-119.5534
       6-119.1436       7-119.4577       8-119.5547       9-119.1922      10-119.3167
      11-118.7356      12-119.1478      13-118.8763      14-119.1322      15-118.9761
      16-119.1031      17-119.6966      18-118.7775      19-119.0351      20-119.0929
      21-119.2210      22-119.0068      23-119.1524      24-118.8860      25-119.6488
      26-119.5496      27-118.9784      28-119.1690      29 -58.7212      30 -59.2524
      31 -58.9623      32-110.4637      33-110.5015      34-110.3103      35-110.0948
      36-109.8503      37-110.7345      38-110.4283      39 -81.2465      40 -81.0835
```

| Site | Energy at the core (eV) | Below the element's mean (eV) | Madelung potential of the Bader charges (V) | Of the nominal charges (V) |
| --- | --- | --- | --- | --- |
| Sr1 | -58.721 | -0.26 | -16.00 | -24.66 |
| Sr2 | -59.252 | +0.27 | -16.16 | -26.00 |
| Sr3 | -58.962 | -0.02 | -16.46 | -27.23 |
| Sn1 | -81.246 | +0.08 | -26.38 | -41.75 |
| Sn2 | -81.084 | -0.08 | -25.99 | -39.15 |
| Mo1 | -110.464 | +0.12 | -29.86 | -57.69 |
| Mo2 | -110.501 | +0.16 | -29.35 | -56.29 |
| Mo3 | -110.310 | -0.03 | -29.73 | -60.88 |
| Mo4 | -110.095 | -0.25 | -29.02 | -63.44 |
| Mo5 | -109.850 | -0.49 | -29.46 | -62.90 |
| Mo6 | -110.734 | +0.39 | -29.62 | -56.43 |
| Mo7 | -110.428 | +0.09 | -29.63 | -60.92 |
| O1 | -118.814 | -0.36 | +11.84 | +21.93 |
| O2 | -118.776 | -0.40 | +14.23 | +24.80 |
| O3 | -119.418 | +0.24 | +13.19 | +28.54 |
| O4 | -119.476 | +0.30 | +10.03 | +19.59 |
| O5 | -119.553 | +0.38 | +15.16 | +35.53 |
| O6 | -119.144 | -0.03 | +14.41 | +31.97 |
| O7 | -119.458 | +0.28 | +12.03 | +21.11 |
| O8 | -119.555 | +0.38 | +14.56 | +34.99 |
| O9 | -119.192 | +0.02 | +11.61 | +21.61 |
| O10 | -119.317 | +0.14 | +13.56 | +22.71 |
| O11 | -118.736 | -0.44 | +15.64 | +28.99 |
| O12 | -119.148 | -0.03 | +13.09 | +28.21 |
| O13 | -118.876 | -0.30 | +15.34 | +30.43 |
| O14 | -119.132 | -0.04 | +13.85 | +25.27 |
| O15 | -118.976 | -0.20 | +10.95 | +21.29 |
| O16 | -119.103 | -0.07 | +13.88 | +28.34 |
| O17 | -119.697 | +0.52 | +11.90 | +28.90 |
| O18 | -118.778 | -0.40 | +11.77 | +21.11 |
| O19 | -119.035 | -0.14 | +14.54 | +29.43 |
| O20 | -119.093 | -0.08 | +16.16 | +28.67 |
| O21 | -119.221 | +0.05 | +12.02 | +21.30 |
| O22 | -119.007 | -0.17 | +15.46 | +31.94 |
| O23 | -119.152 | -0.02 | +11.88 | +22.59 |
| O24 | -118.886 | -0.29 | +12.08 | +18.76 |
| O25 | -119.649 | +0.47 | +14.13 | +31.99 |
| O26 | -119.550 | +0.38 | +12.76 | +28.10 |
| O27 | -118.978 | -0.20 | +14.93 | +31.33 |
| O28 | -119.169 | -0.01 | +14.22 | +24.93 |

The Madelung potentials are Ewald sums over point charges at the other nuclei. A higher one binds electrons more tightly, but it leaves out the atom's own charge and the shapes of its neighbours, so it need not follow small shifts. Their energy, E = ½ Σ qV, is -14.91 eV per atom with the Bader charges and -55.99 with the nominal ones.

### Means over the orderings

The weights are scaled to add to one: 0.826 and 0.174. The spread is the weighted standard deviation.

| Element | Bader charge (e) | Spread between orderings (e) | Volume (Å³) |
| --- | --- | --- | --- |
| Sr | +1.685 | 0.001 | 16.47 |
| Sn | +2.606 | 0.010 | 10.26 |
| Mo | +2.778 | 0.000 | 9.28 |
| O | -1.061 | 0.001 | 13.51 |

| Pair | Distance (Å) | Least density (e/Å³) | Orderings that have it |
| --- | --- | --- | --- |
| Mo–O | 1.871 | 1.238 | F1-1 (P1) and F1-2 (P1) |
| Sn–O | 2.075 | 0.645 | F1-1 (P1) and F1-2 (P1) |
| Sr–O | 2.596 | 0.196 | F1-1 (P1) and F1-2 (P1) |

## Elastic constants of Sr3Sn2Mo7O28, polymorph F1

The elastic tensor says how hard the crystal is to deform in each way, and so whether it is mechanically stable, how stiff a polycrystal or a film of it would be, and how fast sound travels in it. It is found here by straining the cell a little, relaxing the atoms and reading the stress.

This polymorph has several orderings, and the values are for one of them: F1-1, 40 atoms in P1, standing for 83% of the weight at 300 K.

### The set-up

The calculations are in VASP, with the projector augmented-wave method, plane waves up to 600 eV and r²SCAN+rVV10. The cell has 40 atoms, and its k-mesh is 3×3×2, centred on Γ. There is no spin polarisation or spin–orbit coupling. Every distorted cell keeps that mesh and the same Fourier grids, of which the finer is 108×108×150, so that the errors of the grids cancel between cells. VASP calculates one fixed geometry at a time, which is called a point, and a quasi-Newton optimiser outside it moves the atoms between points, with a first guess at the curvatures that it corrects as it goes. The first point of a run starts from rough orbitals in PBE.

These settings move the minimum a little, so the cell was relaxed again, from where an earlier relaxation had ended, and then the atoms alone. The points' volumes were 514.20, 514.00, 514.00, 514.00, 514.00, 514.00, 514.00, 514.00, 514.00, 514.00, 514.00, 514.00, 514.00, 514.00 and 514.00 Å³. A soft crystal's stress depends strongly on where its atoms sit, so the limit on forces is 3 meV/Å, or 6 after eight points. VASP's input for the last of these points was:

```
ENCUT = 600
PREC = Normal
LASPH = True
GGA_COMPAT = False
LMAXMIX = 6
LREAL = False
ISIF = 2
ALGO = Normal
EDIFF = 2e-06
NELM = 100
NELMIN = 14
NBANDS = 198
ISMEAR = 0
SIGMA = 0.03
NGXF = 108
NGYF = 108
NGZF = 150
NGX = 48
NGY = 48
NGZ = 64
AMIX = 0.4
AMIX_MAG = 0.6
BMIX_MAG = 0.3
AMIN = 0.1
METAGGA = R2SCAN
LUSE_VDW = True
IVDW_NL = 2
BPARAM = 11.95
CPARAM = 0.0093
```

At the first point the electrons settled in these cycles, whose columns are the step, the energy in eV, its change, the change of the band energy, the number of evaluations, and the residuals of the orbitals and of the density:

```
DAV:   1    -0.549024609073E+03   -0.54902E+03   -0.71442E+00  6408   0.216E+01    0.124E+01
DAV:   2    -0.548906040917E+03    0.11857E+00   -0.19635E+00  7512   0.126E+01    0.115E+01
DAV:   3    -0.548888732393E+03    0.17309E-01   -0.26421E-01  7840   0.398E+00    0.743E+00
DAV:   4    -0.548893009154E+03   -0.42768E-02   -0.13396E-01  7184   0.404E+00    0.366E+00
DAV:   5    -0.548886510084E+03    0.64991E-02   -0.36732E-02  7920   0.208E+00    0.432E-01
DAV:   6    -0.548886659308E+03   -0.14922E-03   -0.49876E-03  7512   0.355E-01    0.276E-01
DAV:   7    -0.548886678939E+03   -0.19631E-04   -0.71055E-04  7632   0.189E-01    0.144E-01
DAV:   8    -0.548886648240E+03    0.30699E-04   -0.17891E-04  7216   0.102E-01    0.532E-02
DAV:   9    -0.548886645171E+03    0.30685E-05   -0.52643E-05  6496   0.493E-02    0.145E-02
DAV:  10    -0.548886645024E+03    0.14763E-06   -0.39871E-06  3280   0.223E-02
```

For each point the next listing has VASP's last cycle, its energy in eV and its stress, and then the largest force. The stress is in kbar, in the order xx, yy, zz, xy, yz, zx, and is positive in compression. Below, stresses are multiplied by −0.1, to be in GPa and positive in tension, and are put in the order xx, yy, zz, yz, xz, xy.

```
point 1
DAV:  10    -0.548886645024E+03    0.14763E-06   -0.39871E-06  3280   0.223E-02
   1 F= -.54888665E+03 E0= -.54888665E+03  d E =-.587701E-39
  in kB      -3.63636    -3.71656    -3.64667     0.06277    -0.00765     0.02277
  largest force 33.0 meV/Å
point 2
DAV:   8    -0.548886818090E+03   -0.19342E-05   -0.13466E-05  4472   0.244E-02
   1 F= -.54888682E+03 E0= -.54888682E+03  d E =-.512758E-63
  in kB      -3.33667    -3.30605    -3.29834    -0.01041     0.01917     0.04875
  largest force 13.6 meV/Å
point 3
DAV:   5    -0.548886818492E+03   -0.82364E-07   -0.58987E-07  2416   0.123E-02
   1 F= -.54888682E+03 E0= -.54888682E+03  d E =-.780572E-11
  in kB      -3.34905    -3.30782    -3.31904    -0.00491     0.00881     0.04234
  largest force 8.8 meV/Å
point 4
DAV:   7    -0.548886913135E+03   -0.19487E-05   -0.14455E-05  4960   0.233E-02
   1 F= -.54888691E+03 E0= -.54888691E+03  d E =-.126137E-40
  in kB      -3.19853    -3.15391    -3.21555     0.10170     0.02092     0.02129
  largest force 5.5 meV/Å
point 5
DAV:   7    -0.548886887979E+03   -0.29056E-06   -0.26785E-06  3144   0.154E-02
   1 F= -.54888689E+03 E0= -.54888689E+03  d E =-.333916E-32
  in kB      -3.28492    -3.24338    -3.27280     0.03404     0.03753     0.01739
  largest force 6.1 meV/Å
point 6
DAV:   7    -0.548886912458E+03   -0.30329E-06   -0.21783E-06  2824   0.164E-02
   1 F= -.54888691E+03 E0= -.54888691E+03  d E =-.110552E-27
  in kB      -3.32461    -3.26661    -3.32236     0.07205     0.00472     0.02999
  largest force 3.1 meV/Å
point 7
DAV:  14    -0.548886916045E+03   -0.56410E-07   -0.44550E-07  2200   0.100E-02
   1 F= -.54888692E+03 E0= -.54888692E+03  d E =-.365530E-24
  in kB      -3.22510    -3.22037    -3.25454     0.08857     0.01503     0.01616
  largest force 4.2 meV/Å
point 8
DAV:  14    -0.548879033670E+03   -0.95639E-07   -0.94420E-07  2496   0.147E-02
   1 F= -.54887903E+03 E0= -.54887903E+03  d E =-.234903E-23
  in kB      -1.49344    -2.70790    -2.02654     0.31307     0.50392    -0.58222
  largest force 145.4 meV/Å
point 9
DAV:  14    -0.548886910405E+03   -0.10982E-06   -0.96857E-07  2424   0.160E-02
   1 F= -.54888691E+03 E0= -.54888691E+03  d E =-.763404E-23
  in kB      -3.21202    -3.21246    -3.24079     0.10002     0.03522     0.00978
  largest force 11.4 meV/Å
point 10
DAV:  14    -0.548886916772E+03   -0.35103E-07   -0.33235E-07  2224   0.895E-03
   1 F= -.54888692E+03 E0= -.54888692E+03  d E =-.166090E-22
  in kB      -3.22714    -3.20115    -3.24915     0.08848     0.03022     0.02058
  largest force 4.3 meV/Å
point 11
DAV:  14    -0.548886917176E+03   -0.37558E-07   -0.43383E-07  2160   0.960E-03
   1 F= -.54888692E+03 E0= -.54888692E+03  d E =-.239090E-22
  in kB      -3.24128    -3.26445    -3.29315     0.10478     0.03305     0.02375
  largest force 5.1 meV/Å
point 12
DAV:  14    -0.548882551159E+03   -0.80243E-07   -0.71530E-07  2408   0.134E-02
   1 F= -.54888255E+03 E0= -.54888255E+03  d E =-.355655E-22
  in kB      -3.47188    -4.85967    -4.44965     0.38496     0.34461     0.01739
  largest force 115.1 meV/Å
point 13
DAV:  14    -0.548886903323E+03   -0.82684E-07   -0.77747E-07  2432   0.134E-02
   1 F= -.54888690E+03 E0= -.54888690E+03  d E =-.357899E-22
  in kB      -3.23506    -3.31843    -3.34954     0.11435     0.04871     0.02572
  largest force 8.0 meV/Å
point 14
DAV:  14    -0.548886914906E+03   -0.42433E-07   -0.36047E-07  2160   0.894E-03
   1 F= -.54888691E+03 E0= -.54888691E+03  d E =-.387992E-22
  in kB      -3.24892    -3.26411    -3.31682     0.11505     0.02534     0.02607
  largest force 6.0 meV/Å
point 15
DAV:  14    -0.548886915138E+03   -0.24120E-08   -0.65641E-08  2160   0.412E-03
   1 F= -.54888692E+03 E0= -.54888692E+03  d E =-.433884E-22
  in kB      -3.24938    -3.26071    -3.31348     0.11390     0.02353     0.02668
  largest force 5.4 meV/Å
```

The last point's cell, and its atoms' positions in Å and forces in eV/Å, follow. The atoms are in the order 28 O, 3 Sr, 7 Mo and 2 Sn.

```
  volume of cell :      514.00
      direct lattice vectors                 reciprocal lattice vectors
     7.418033368 -0.002268878  0.000363155     0.134813562  0.024162700  0.009150263
    -1.312517626  7.322664633  0.001073991     0.000039288  0.136561921  0.050665471
    -0.013036495 -3.510617370  9.462404189    -0.000005178 -0.000016427  0.105675285

 POSITION                                       TOTAL-FORCE (eV/Angst)
 -----------------------------------------------------------------------------------
      2.58214      6.18090      1.79491        -0.000367      0.001084      0.000094
      3.25552      3.39105      3.59689         0.000895      0.001272      0.001428
      5.33035     -1.35320      4.19667        -0.000272      0.000441     -0.001319
      4.42996      3.91446      1.43830         0.003014     -0.001664      0.000990
      2.77479      0.23156      4.01491         0.000205     -0.000377      0.000503
      1.72002      1.24654      6.21640        -0.000050     -0.001278      0.000421
      7.31496     -3.07351      8.96764         0.000373      0.001115     -0.001385
      0.90002     -1.27802      5.54599        -0.000468     -0.000744     -0.000256
      2.38481      0.78233      8.69355         0.000987      0.000353     -0.001003
      4.81883     -1.89126      9.33678         0.000465      0.000770      0.000960
      2.09896      4.56228      5.59215        -0.002154      0.000589      0.000263
      0.69674      5.08380      3.31702         0.000392      0.000737     -0.000751
      4.10275     -0.10821      6.69494         0.000148      0.000025     -0.000093
      2.58917      3.27144      7.87350         0.000371     -0.000177     -0.000506
      2.50647      1.22704      1.39672        -0.001422      0.000012      0.000335
      0.55972      0.02520      3.08667        -0.001192     -0.000544      0.000307
      0.82626      2.53162      4.08447        -0.000096      0.000717      0.001039
     -0.45665      2.81641      1.30688         0.002039     -0.001682      0.000321
      5.85832      3.91510      4.11393         0.000395     -0.000222     -0.000967
      4.55716      4.83672      6.62500         0.000230      0.001099     -0.000201
      4.89863      1.84479      8.53238         0.000554      0.000164     -0.000429
      4.19314      2.30142      5.76332         0.000191     -0.000413     -0.000125
     -0.31922     -0.50707      7.95575         0.000629     -0.000181     -0.000686
      0.04959      5.96265      0.94350        -0.000956      0.001575      0.000349
      6.58753      0.84911      5.36505        -0.000769      0.000072      0.000625
      5.17816      1.23240      2.81913         0.000105      0.000362      0.000395
     -0.37097      3.73022      6.41047         0.000368     -0.000683     -0.000569
      2.10760     -1.81202      8.02156         0.000696     -0.000246      0.000585
     -0.03325      1.89871      7.99342         0.000263      0.000364      0.000359
      1.83873      3.62844      1.56306        -0.000754     -0.000552     -0.000504
      5.01608      6.34304      1.52942         0.000414     -0.000544      0.000423
      0.48857      4.09058      4.76451         0.001084     -0.000777      0.000319
      0.85788      0.39537      4.90058         0.001817      0.001852     -0.000868
      3.42905      1.68451      7.60857        -0.001843      0.000293      0.000689
      5.30048      2.40766      1.42076        -0.005150     -0.000064     -0.001526
      2.34413     -0.36049      2.07574         0.002915     -0.000714     -0.001241
      4.23116      4.21585      4.74129        -0.001654     -0.002236     -0.000626
      0.34753     -2.07568      7.63268        -0.001694     -0.000181      0.002742
      4.03377     -2.01683      7.44195        -0.000192     -0.000004      0.000052
      4.62595      0.53658      4.76920         0.000484      0.000389     -0.000144
 -----------------------------------------------------------------------------------
    total drift:                                0.002766     -0.001585     -0.001000
```

This is the unstrained structure of polymorph F1. Reduced by its symmetry, with the conventional cell in Å and degrees and one atom of each site, it is:

```
P1; a 7.418, b 7.439, c 10.093, α 110.0, β 90.1, γ 100.2
Sr 0.115 0.664 0.845
Sr 0.350 0.575 0.165
Sr 0.843 0.944 0.161
Sn 0.563 0.102 0.786
Sn 0.680 0.315 0.504
Mo 0.208 0.800 0.503
Mo 0.170 0.302 0.518
Mo 0.573 0.616 0.804
Mo 0.786 0.401 0.150
Mo 0.326 0.056 0.219
Mo 0.716 0.816 0.501
Mo 0.067 0.103 0.807
O 0.514 0.935 0.190
O 0.554 0.645 0.380
O 0.724 0.028 0.443
O 0.705 0.608 0.152
O 0.416 0.235 0.424
O 0.319 0.485 0.657
O 0.994 0.035 0.948
O 0.141 0.106 0.586
O 0.420 0.547 0.919
O 0.689 0.215 0.987
O 0.444 0.906 0.591
O 0.247 0.862 0.350
O 0.612 0.325 0.707
O 0.500 0.846 0.832
O 0.380 0.238 0.148
O 0.104 0.160 0.326
O 0.210 0.553 0.432
O 0.018 0.451 0.138
O 0.922 0.743 0.435
O 0.792 0.996 0.700
O 0.783 0.684 0.902
O 0.674 0.606 0.609
O 0.018 0.334 0.841
O 0.159 0.862 0.100
O 0.958 0.388 0.567
O 0.754 0.311 0.298
O 0.099 0.834 0.677
O 0.314 0.159 0.848
Sr has 7 or 8 O at 2.42–2.93 Å; Sn has 6 O at 2.02–2.14 Å; Mo has 4 or 5 O at 1.71–2.19 Å, not counting any longer bonds.
```

Tensors and directions refer to the frame that has x along a and y in the plane of a and b. In it the conventional cell's vectors, in Å, are:

```
a = 7.4180 -0.0023 0.0004
b = -1.3125 7.3227 0.0011
c = -0.0130 -3.5106 9.4624
```

### The strained cells

Hooke's law in Voigt's notation is σ = C ε, where the indices 1 to 6 stand for xx, yy, zz, yz, xz and xy, and a shear is the engineering strain, twice the tensor's entry. The symmetry of this cell leaves 21 independent constants. Each strain gives six stresses, and 6 strains fix them all. Each is taken with both signs, and half the difference of the two stresses is used, which cancels the stress at rest and the term of second order. In each run the first point has the atoms carried along by the strain, and the later ones relax them at a fixed cell. The last geometry is calculated again, from its own orbitals, since the stress settles later than the energy. The forces' change between such repeats is their noise, and can take them a little over the limit.

Strain 1 is ε₁ = 1%.

```
point 1
DAV:  10    -0.548821476081E+03    0.85507E-07   -0.39006E-06  3312   0.237E-02
   1 F= -.54882148E+03 E0= -.54882148E+03  d E =-.452010E-65
  in kB     -44.30098   -12.19398   -14.56472    -0.35806    -2.15133    -0.57955
  largest force 647.0 meV/Å
point 2
DAV:  10    -0.548854308551E+03   -0.37046E-07   -0.47608E-06  3376   0.264E-02
   1 F= -.54885431E+03 E0= -.54885431E+03  d E =-.951482E-35
  in kB     -19.52181    -7.01587    -9.04788    -0.57095     0.21357     0.04345
  largest force 146.0 meV/Å
point 3
DAV:   8    -0.548855706338E+03   -0.91506E-07   -0.32393E-06  3240   0.208E-02
   1 F= -.54885571E+03 E0= -.54885571E+03  d E =-.369522E-25
  in kB     -23.10556    -7.75039    -9.92496    -0.79218    -0.08481    -0.18571
  largest force 29.1 meV/Å
point 4
DAV:   7    -0.548855720735E+03   -0.54451E-06   -0.17331E-05  5560   0.275E-02
   1 F= -.54885572E+03 E0= -.54885572E+03  d E =-.512594E-21
  in kB     -23.12385    -7.87964   -10.08936    -0.67598    -0.08326    -0.07117
  largest force 17.6 meV/Å
point 5
DAV:  14    -0.548855752382E+03   -0.27390E-07   -0.20970E-07  2376   0.815E-03
   1 F= -.54885575E+03 E0= -.54885575E+03  d E =-.784290E-18
  in kB     -22.91641    -7.84451   -10.02907    -0.73082    -0.04547    -0.12479
  largest force 6.6 meV/Å
point 6
DAV:  14    -0.548855751793E+03   -0.18179E-07   -0.17589E-07  2200   0.596E-03
   1 F= -.54885575E+03 E0= -.54885575E+03  d E =-.668845E-16
  in kB     -22.91937    -7.76735   -10.01688    -0.72264    -0.07364    -0.13861
  largest force 4.8 meV/Å
point 7
DAV:  14    -0.548855754913E+03   -0.51004E-07   -0.41649E-07  2160   0.928E-03
   1 F= -.54885575E+03 E0= -.54885575E+03  d E =-.861447E-15
  in kB     -22.93188    -7.80067   -10.02396    -0.72261    -0.06721    -0.12660
  largest force 2.4 meV/Å
point 8
DAV:  14    -0.548855578574E+03   -0.32916E-07   -0.40316E-07  2328   0.949E-03
   1 F= -.54885558E+03 E0= -.54885558E+03  d E =-.311933E-14
  in kB     -23.11178    -7.85891   -10.05380    -0.81117    -0.06164    -0.09174
  largest force 17.9 meV/Å
point 9
DAV:  14    -0.548855740407E+03   -0.14097E-07   -0.22479E-07  2184   0.732E-03
   1 F= -.54885574E+03 E0= -.54885574E+03  d E =-.934982E-14
  in kB     -22.95600    -7.79213   -10.01075    -0.76773    -0.05787    -0.13860
  largest force 6.6 meV/Å
point 10
DAV:  14    -0.548855751592E+03   -0.30912E-07   -0.39409E-07  2160   0.929E-03
   1 F= -.54885575E+03 E0= -.54885575E+03  d E =-.210918E-13
  in kB     -22.93198    -7.76894   -10.00425    -0.74504    -0.05163    -0.14049
  largest force 2.8 meV/Å
point 11
DAV:  14    -0.548855675173E+03   -0.23312E-07   -0.29065E-07  2272   0.833E-03
   1 F= -.54885568E+03 E0= -.54885568E+03  d E =-.419921E-13
  in kB     -22.89331    -7.75709   -10.00517    -0.66943    -0.02251    -0.14922
  largest force 12.0 meV/Å
point 12
DAV:  14    -0.548855744691E+03   -0.24986E-07   -0.23586E-07  2160   0.697E-03
   1 F= -.54885574E+03 E0= -.54885574E+03  d E =-.693844E-13
  in kB     -22.91308    -7.77785   -10.03092    -0.69998    -0.04891    -0.13817
  largest force 4.8 meV/Å
point 13
DAV:  14    -0.548855476383E+03   -0.61053E-07   -0.57538E-07  2392   0.110E-02
   1 F= -.54885548E+03 E0= -.54885548E+03  d E =-.686539E-13
  in kB     -23.02690    -7.86470   -10.02622    -0.85465    -0.10323    -0.11503
  largest force 17.2 meV/Å
point 14
DAV:  14    -0.548855751441E+03   -0.41684E-07   -0.45559E-07  2328   0.104E-02
   1 F= -.54885575E+03 E0= -.54885575E+03  d E =-.106715E-12
  in kB     -22.95057    -7.79629   -10.01342    -0.74912    -0.05985    -0.14052
  largest force 5.2 meV/Å
point 15
DAV:  14    -0.548855751683E+03   -0.85383E-08   -0.71854E-08  2160   0.443E-03
   1 F= -.54885575E+03 E0= -.54885575E+03  d E =-.132963E-12
  in kB     -22.94536    -7.79561   -10.01472    -0.74701    -0.05933    -0.13798
  largest force 1.6 meV/Å
```

The last point's cell, positions and forces are:

```
  volume of cell :      519.14
      direct lattice vectors                 reciprocal lattice vectors
     7.492213700 -0.002268900  0.000363200     0.133478774  0.024162700  0.009150264
    -1.325642800  7.322664600  0.001074000     0.000038900  0.136561922  0.050665472
    -0.013166900 -3.510617400  9.462404200    -0.000005128 -0.000016427  0.105675285

 POSITION                                       TOTAL-FORCE (eV/Angst)
 -----------------------------------------------------------------------------------
      2.60493      6.18026      1.79317        -0.000268     -0.000375      0.000633
      3.28959      3.39751      3.61485         0.000278      0.000505      0.000045
      5.38394     -1.35230      4.19508         0.001211      0.000606      0.000235
      4.47172      3.90980      1.44803        -0.000471     -0.000725      0.000206
      2.80574      0.22664      4.01793        -0.000077     -0.001353      0.000308
      1.72821      1.24555      6.21680        -0.000251     -0.000369      0.000405
      7.39134     -3.07359      8.95957         0.000123      0.000048      0.000077
      0.90528     -1.27931      5.54089        -0.000959     -0.000243     -0.000506
      2.42086      0.77843      8.69754         0.000056      0.000093     -0.000299
      4.87159     -1.88104      9.33083         0.000396     -0.000761      0.000245
      2.09484      4.57039      5.59330         0.000015      0.000696      0.000064
      0.69502      5.08411      3.31338        -0.000934     -0.000035     -0.000313
      4.13659     -0.11281      6.69534         0.001001      0.000570      0.000242
      2.62073      3.26848      7.86783        -0.000930     -0.000571     -0.000869
      2.54238      1.22734      1.39968         0.000672      0.000030      0.000456
      0.58295      0.03473      3.08589        -0.000176      0.000021      0.000141
      0.82789      2.53981      4.09174        -0.000781      0.000124     -0.000005
     -0.47374      2.83649      1.30323         0.000104     -0.000655      0.000235
      5.90865      3.91773      4.10767         0.000075     -0.000212      0.000097
      4.58423      4.83439      6.62146         0.000361     -0.000268     -0.000117
      4.93411      1.84611      8.53144        -0.000184      0.001308     -0.000748
      4.24041      2.29095      5.76367        -0.000095      0.000236     -0.000073
     -0.30457     -0.51112      7.94102        -0.000055      0.000041     -0.000537
      0.05684      5.97668      0.94560         0.000552      0.000846     -0.000415
      6.65574      0.83782      5.35314        -0.000001      0.000034     -0.000170
      5.23349      1.23140      2.81235         0.000085      0.000394      0.000094
     -0.38857      3.72859      6.40671        -0.000330     -0.000300      0.000034
      2.12917     -1.82466      8.01964        -0.000439      0.000218     -0.000645
     -0.04090      1.89532      7.99687         0.000527      0.000843     -0.000464
      1.85937      3.61759      1.57682         0.000002      0.000612      0.000148
      5.07264      6.33875      1.54557        -0.000042      0.000680      0.000277
      0.49455      4.10267      4.76914        -0.000396     -0.001060      0.000202
      0.85873      0.40098      4.89971        -0.000700      0.000739      0.001076
      3.46263      1.68007      7.61025         0.001230     -0.000994     -0.000279
      5.35874      2.41304      1.41770        -0.000431      0.000834      0.000698
      2.37996     -0.36060      2.07909        -0.000944     -0.000204     -0.000616
      4.28891      4.21583      4.74604        -0.000198     -0.000317     -0.000521
      0.36911     -2.07917      7.62837         0.000515     -0.000279      0.000228
      4.06996     -2.02146      7.44234        -0.000010     -0.000622     -0.000088
      4.66831      0.53012      4.76600         0.001467     -0.000138      0.000520
 -----------------------------------------------------------------------------------
    total drift:                                0.000895     -0.001781     -0.001089
```

Strain 1 reversed is ε₁ = −1%.

```
point 1
DAV:  10    -0.548815565208E+03    0.35838E-06   -0.41548E-06  3408   0.217E-02
   1 F= -.54881557E+03 E0= -.54881557E+03  d E =-.134400E-35
  in kB      41.00557     6.08772     8.55094     0.60863     2.38057     0.60320
  largest force 715.0 meV/Å
point 2
DAV:  10    -0.548849316643E+03    0.70346E-06   -0.40933E-06  3392   0.235E-02
   1 F= -.54884932E+03 E0= -.54884932E+03  d E =-.198098E-56
  in kB      16.86973     0.94307     3.09230     1.27490    -0.28559     0.17979
  largest force 116.7 meV/Å
point 3
DAV:   8    -0.548850225177E+03   -0.87671E-06   -0.53712E-06  3632   0.228E-02
   1 F= -.54885023E+03 E0= -.54885023E+03  d E =-.275031E-12
  in kB      19.17969     1.73259     3.87583     1.14483    -0.03702     0.22224
  largest force 13.4 meV/Å
point 4
DAV:   8    -0.548850154755E+03   -0.69269E-06   -0.84771E-06  4224   0.236E-02
   1 F= -.54885015E+03 E0= -.54885015E+03  d E =-.128863E-50
  in kB      19.51722     1.84858     4.04872     1.04838    -0.08504     0.13769
  largest force 32.0 meV/Å
point 5
DAV:  14    -0.548850218641E+03   -0.30137E-07   -0.26678E-07  2352   0.800E-03
   1 F= -.54885022E+03 E0= -.54885022E+03  d E =-.451298E-47
  in kB      19.26648     1.81126     3.92015     1.26625    -0.12644     0.20464
  largest force 6.1 meV/Å
point 6
DAV:  14    -0.548850267896E+03   -0.30213E-07   -0.29864E-07  2296   0.852E-03
   1 F= -.54885027E+03 E0= -.54885027E+03  d E =-.105290E-46
  in kB      19.16774     1.66169     3.82122     1.07989    -0.04918     0.21813
  largest force 7.3 meV/Å
point 7
DAV:  14    -0.548850281974E+03   -0.44554E-07   -0.43375E-07  2160   0.901E-03
   1 F= -.54885028E+03 E0= -.54885028E+03  d E =-.600180E-46
  in kB      19.31487     1.74944     3.87505     1.09900    -0.06175     0.20760
  largest force 5.6 meV/Å
point 8
DAV:  14    -0.548848638229E+03   -0.60059E-07   -0.49169E-07  2400   0.114E-02
   1 F= -.54884864E+03 E0= -.54884864E+03  d E =-.619547E-43
  in kB      20.45970     2.48939     4.50595     1.62767    -0.40235     0.06831
  largest force 71.6 meV/Å
point 9
DAV:  14    -0.548850268767E+03   -0.49720E-07   -0.45654E-07  2400   0.104E-02
   1 F= -.54885027E+03 E0= -.54885027E+03  d E =-.443434E-45
  in kB      19.34440     1.80247     3.92036     1.16579    -0.12662     0.19049
  largest force 5.0 meV/Å
point 10
DAV:  14    -0.548850269013E+03   -0.85856E-08   -0.79854E-08  2160   0.446E-03
   1 F= -.54885027E+03 E0= -.54885027E+03  d E =-.286093E-44
  in kB      19.34966     1.80500     3.92668     1.16546    -0.12401     0.19099
  largest force 4.5 meV/Å
```

The last point's cell, positions and forces are:

```
  volume of cell :      508.86
      direct lattice vectors                 reciprocal lattice vectors
     7.343853100 -0.002268900  0.000363200     0.136175314  0.024162699  0.009150263
    -1.299392400  7.322664600  0.001074000     0.000039685  0.136561922  0.050665472
    -0.012906100 -3.510617400  9.462404200    -0.000005231 -0.000016427  0.105675285

 POSITION                                       TOTAL-FORCE (eV/Angst)
 -----------------------------------------------------------------------------------
      2.55851      6.18057      1.79592         0.002802     -0.000667      0.000393
      3.22020      3.38723      3.57888        -0.001016     -0.001085     -0.000383
      5.27858     -1.35281      4.19618        -0.000275      0.000414      0.000309
      4.39394      3.92090      1.42921        -0.001707      0.000788      0.000342
      2.74406      0.23436      4.01121         0.000652     -0.000251      0.000282
      1.71118      1.24499      6.21650         0.000552      0.001112      0.000452
      7.24091     -3.07465      8.97334        -0.000491     -0.000070     -0.000288
      0.89266     -1.27797      5.55136         0.000827     -0.000585      0.000594
      2.35011      0.78733      8.68954        -0.001755     -0.001444      0.000631
      4.76586     -1.90178      9.34361         0.000523     -0.000606      0.000491
      2.09855      4.55831      5.59208         0.000244     -0.000539      0.001513
      0.69761      5.08236      3.31968         0.000228      0.001006      0.000150
      4.06950     -0.10327      6.69480        -0.000174     -0.000826     -0.000455
      2.55710      3.27554      7.87765        -0.001673      0.001191     -0.001051
      2.46923      1.22614      1.39484         0.000961      0.000583      0.000054
      0.53544      0.01501      3.08863        -0.001016      0.000298      0.000105
      0.82545      2.52215      4.07968        -0.000900     -0.001509     -0.000740
     -0.43718      2.78803      1.31204         0.004418      0.000149     -0.000841
      5.80756      3.91000      4.11839         0.002295      0.000261     -0.002166
      4.52763      4.83886      6.62570        -0.000572      0.000250      0.000363
      4.86204      1.84497      8.53300         0.003137      0.000115      0.001987
      4.14538      2.31160      5.76179         0.000183     -0.001227      0.000325
     -0.33370     -0.50354      7.97122        -0.001140      0.000528     -0.000464
      0.04219      5.94779      0.94180        -0.000280      0.000088     -0.001975
      6.51928      0.86217      5.37938        -0.001056      0.000132      0.002217
      5.12118      1.23338      2.82655         0.000358     -0.000236      0.000361
     -0.35291      3.73252      6.41507        -0.001696     -0.000006      0.000108
      2.08836     -1.79644      8.02682         0.001201      0.000064      0.000192
     -0.02719      1.90193      7.98970         0.000790      0.001096     -0.000649
      1.81907      3.63976      1.54844        -0.000604      0.000487      0.000230
      4.95929      6.35013      1.51122         0.000103     -0.000645      0.001200
      0.48149      4.07825      4.75940        -0.001011      0.000275      0.000276
      0.85485      0.38929      4.90188         0.001779      0.000396     -0.000335
      3.39526      1.69026      7.60587         0.001246     -0.000377     -0.003415
      5.24296      2.40173      1.42459        -0.003070     -0.001491      0.000001
      2.30813     -0.36136      2.07291        -0.001535      0.002168     -0.000054
      4.17391      4.21718      4.73521        -0.001507      0.001108      0.002220
      0.33055     -2.07094      7.63763        -0.000678     -0.001163     -0.000928
      3.99872     -2.01113      7.44184        -0.000165      0.000388     -0.001240
      4.58252      0.54264      4.77210         0.000023     -0.000170      0.000188
 -----------------------------------------------------------------------------------
    total drift:                                0.001452      0.001200     -0.004106
```

Strain 2 is ε₂ = 1%.

```
point 1
DAV:  10    -0.548822010376E+03   -0.70937E-07   -0.47881E-06  3432   0.227E-02
   1 F= -.54882201E+03 E0= -.54882201E+03  d E =-.775518E-12
  in kB     -12.12966   -43.50514   -15.57584     3.12053     1.35774     1.29387
  largest force 578.0 meV/Å
point 2
DAV:  10    -0.548857919787E+03   -0.46940E-06   -0.53033E-06  3536   0.241E-02
   1 F= -.54885792E+03 E0= -.54885792E+03  d E =-.255156E-45
  in kB      -7.09071   -16.56275    -8.50313     0.14780    -0.28601    -0.29804
  largest force 168.3 meV/Å
point 3
DAV:   8    -0.548859784946E+03    0.82362E-06   -0.34367E-06  3264   0.212E-02
   1 F= -.54885978E+03 E0= -.54885978E+03  d E =-.541268E-35
  in kB      -7.76333   -20.14189    -9.50160     0.55360    -0.28201    -0.15399
  largest force 27.0 meV/Å
point 4
DAV:   8    -0.548859784336E+03   -0.27217E-06   -0.23661E-06  3176   0.188E-02
   1 F= -.54885978E+03 E0= -.54885978E+03  d E =-.836930E-31
  in kB      -7.95790   -20.29573    -9.79037     0.67047    -0.29138     0.01025
  largest force 26.9 meV/Å
point 5
DAV:  14    -0.548859851829E+03   -0.14075E-07   -0.22150E-07  2376   0.761E-03
   1 F= -.54885985E+03 E0= -.54885985E+03  d E =-.280639E-28
  in kB      -7.91978   -20.03522    -9.71615     0.56838    -0.29941    -0.08317
  largest force 16.8 meV/Å
point 6
DAV:  14    -0.548859861871E+03   -0.29133E-07   -0.27705E-07  2160   0.738E-03
   1 F= -.54885986E+03 E0= -.54885986E+03  d E =-.547501E-27
  in kB      -7.79049   -19.94994    -9.63380     0.56110    -0.31878    -0.11565
  largest force 8.5 meV/Å
point 7
DAV:  14    -0.548859868161E+03   -0.36536E-07   -0.36668E-07  2160   0.986E-03
   1 F= -.54885987E+03 E0= -.54885987E+03  d E =-.268006E-26
  in kB      -7.84010   -19.96866    -9.65683     0.57008    -0.30221    -0.08095
  largest force 4.2 meV/Å
point 8
DAV:  14    -0.548859706454E+03   -0.14981E-07   -0.25770E-07  2344   0.759E-03
   1 F= -.54885971E+03 E0= -.54885971E+03  d E =-.633700E-26
  in kB      -7.95334   -20.20708    -9.81510     0.56716    -0.18809     0.11402
  largest force 18.8 meV/Å
point 9
DAV:  14    -0.548859861855E+03   -0.22206E-07   -0.25925E-07  2320   0.769E-03
   1 F= -.54885986E+03 E0= -.54885986E+03  d E =-.517139E-25
  in kB      -7.84334   -20.00246    -9.67961     0.55904    -0.28315    -0.05543
  largest force 5.3 meV/Å
point 10
DAV:  14    -0.548859773252E+03   -0.25033E-07   -0.22520E-07  2208   0.706E-03
   1 F= -.54885977E+03 E0= -.54885977E+03  d E =-.158339E-24
  in kB      -7.81258   -20.04367    -9.71361     0.50765    -0.19435     0.04362
  largest force 8.1 meV/Å
point 11
DAV:  14    -0.548859856119E+03   -0.16676E-07   -0.21849E-07  2168   0.753E-03
   1 F= -.54885986E+03 E0= -.54885986E+03  d E =-.207242E-23
  in kB      -7.82613   -20.00198    -9.67234     0.54716    -0.26702    -0.04104
  largest force 3.8 meV/Å
point 12
DAV:  14    -0.548859856276E+03   -0.40054E-08   -0.56534E-08  2160   0.388E-03
   1 F= -.54885986E+03 E0= -.54885986E+03  d E =-.169626E-22
  in kB      -7.82455   -19.99990    -9.67160     0.54757    -0.26704    -0.04097
  largest force 1.8 meV/Å
```

The last point's cell, positions and forces are:

```
  volume of cell :      519.14
      direct lattice vectors                 reciprocal lattice vectors
     7.418033400 -0.002291600  0.000363200     0.134813561  0.023923465  0.009150263
    -1.312517600  7.395891200  0.001074000     0.000039289  0.135209825  0.050665472
    -0.013036500 -3.545723600  9.462404200    -0.000005179 -0.000016265  0.105675285

 POSITION                                       TOTAL-FORCE (eV/Angst)
 -----------------------------------------------------------------------------------
      2.57775      6.24147      1.79109        -0.000126     -0.000553     -0.000349
      3.25237      3.44170      3.60300         0.000068      0.000753     -0.000132
      5.33121     -1.36522      4.19177        -0.000461     -0.000962      0.000696
      4.44846      3.93852      1.44535         0.000036     -0.000594      0.000138
      2.77587      0.21704      4.01577         0.000118     -0.000242     -0.000327
      1.71739      1.25157      6.21046        -0.000028     -0.000580      0.000088
      7.30914     -3.09417      8.96900         0.000439      0.000327     -0.000363
      0.90423     -1.28679      5.54953         0.000460     -0.000601     -0.000319
      2.37454      0.81545      8.68129        -0.000445      0.000226      0.000626
      4.81551     -1.90203      9.33743        -0.000282     -0.000285      0.000204
      2.10176      4.61743      5.59120        -0.001008      0.000725      0.000369
      0.69194      5.12190      3.31045         0.000463     -0.000222     -0.000224
      4.10727     -0.11078      6.69983        -0.000266      0.000285      0.000333
      2.60014      3.31408      7.86145         0.000956     -0.000199      0.000247
      2.49863      1.22254      1.40498        -0.000075     -0.001123     -0.000017
      0.55914      0.01844      3.08708        -0.000087     -0.000428     -0.000015
      0.82266      2.56591      4.09854        -0.000258     -0.000288     -0.000184
     -0.44534      2.82634      1.31447        -0.000554      0.000212      0.000009
      5.85592      3.96565      4.13609        -0.000061      0.000384     -0.000403
      4.55606      4.88201      6.62327         0.000291     -0.000073      0.000031
      4.89271      1.87103      8.53207        -0.000034     -0.000362      0.000329
      4.18707      2.30895      5.76337         0.000319      0.000500      0.000001
     -0.31235     -0.52514      7.95306         0.000868     -0.000349      0.000044
      0.04452      6.03280      0.93245        -0.000150     -0.000371      0.000059
      6.58993      0.84564      5.35952         0.000060     -0.000056     -0.000027
      5.17200      1.24982      2.82168        -0.000045     -0.000133      0.000094
     -0.35888      3.78362      6.41991         0.000059      0.000351     -0.000175
      2.11283     -1.82553      8.03514         0.000340      0.000000     -0.000098
     -0.05089      1.90288      7.97430         0.000001     -0.000436      0.000295
      1.85070      3.65881      1.55094         0.000310      0.000584      0.000048
      5.01226      6.39567      1.52811        -0.000132      0.000196     -0.000998
      0.48927      4.12964      4.76137        -0.000735      0.000570      0.000111
      0.86286      0.38221      4.90267         0.000300      0.000227     -0.000033
      3.42490      1.72251      7.59917         0.000759     -0.000533      0.000093
      5.30902      2.42405      1.42315         0.000466      0.001691      0.000208
      2.33962     -0.37038      2.07060         0.000141      0.001275     -0.000161
      4.22284      4.28266      4.74125        -0.000682      0.000365     -0.000811
      0.35466     -2.09684      7.63890        -0.000584     -0.000352      0.000233
      4.03391     -2.02618      7.43945        -0.000298      0.000158      0.000221
      4.62322      0.54081      4.77648        -0.000145     -0.000089      0.000157
 -----------------------------------------------------------------------------------
    total drift:                                0.003035      0.001783     -0.001287
```

Strain 2 reversed is ε₂ = −1%.

```
point 1
DAV:  10    -0.548816702874E+03    0.13402E-07   -0.83423E-06  4048   0.240E-02
   1 F= -.54881670E+03 E0= -.54881670E+03  d E =-.725542E-11
  in kB       6.05897    39.82034     9.59498    -3.31735    -1.41848    -1.34319
  largest force 622.9 meV/Å
point 2
DAV:  10    -0.548853644130E+03    0.11181E-05   -0.39785E-06  3344   0.231E-02
   1 F= -.54885364E+03 E0= -.54885364E+03  d E =-.884435E-13
  in kB       0.89053    13.90802     2.38100    -0.35597     0.40011     0.30685
  largest force 96.0 meV/Å
point 3
DAV:   8    -0.548854671124E+03   -0.15939E-06   -0.22075E-06  3104   0.171E-02
   1 F= -.54885467E+03 E0= -.54885467E+03  d E =-.270822E-12
  in kB       1.71803    15.90210     3.43359    -0.55548     0.46190     0.19910
  largest force 15.4 meV/Å
point 4
DAV:   8    -0.548854614353E+03   -0.66256E-06   -0.37060E-06  3328   0.210E-02
   1 F= -.54885461E+03 E0= -.54885461E+03  d E =-.899509E-47
  in kB       1.73194    16.37712     3.60520    -0.80488     0.39083     0.04641
  largest force 23.9 meV/Å
point 5
DAV:  14    -0.548854723795E+03   -0.34906E-07   -0.26163E-07  2336   0.741E-03
   1 F= -.54885472E+03 E0= -.54885472E+03  d E =-.101115E-36
  in kB       1.65516    16.17523     3.45285    -0.63897     0.36332     0.10768
  largest force 7.6 meV/Å
point 6
DAV:  14    -0.548854730784E+03   -0.20882E-07   -0.19655E-07  2184   0.740E-03
   1 F= -.54885473E+03 E0= -.54885473E+03  d E =-.640862E-32
  in kB       1.66383    15.99142     3.44359    -0.63065     0.45966     0.18620
  largest force 6.6 meV/Å
point 7
DAV:  14    -0.548854731742E+03   -0.24684E-07   -0.31852E-07  2160   0.846E-03
   1 F= -.54885473E+03 E0= -.54885473E+03  d E =-.163951E-29
  in kB       1.66195    16.08224     3.47719    -0.62026     0.40144     0.13498
  largest force 3.7 meV/Å
point 8
DAV:  14    -0.548854733673E+03   -0.38654E-07   -0.34258E-07  2160   0.935E-03
   1 F= -.54885473E+03 E0= -.54885473E+03  d E =-.159644E-28
  in kB       1.64689    16.07766     3.46156    -0.62533     0.40970     0.14846
  largest force 3.3 meV/Å
point 9
DAV:  14    -0.548854295531E+03   -0.44180E-07   -0.47138E-07  2384   0.101E-02
   1 F= -.54885430E+03 E0= -.54885430E+03  d E =-.482087E-28
  in kB       1.76050    16.12287     3.33533    -0.83788     0.68596     0.35761
  largest force 30.1 meV/Å
point 10
DAV:  14    -0.548854730990E+03   -0.41171E-07   -0.39548E-07  2400   0.960E-03
   1 F= -.54885473E+03 E0= -.54885473E+03  d E =-.162224E-27
  in kB       1.67598    16.05942     3.44611    -0.65733     0.46148     0.18385
  largest force 2.5 meV/Å
point 11
DAV:  14    -0.548854731225E+03   -0.96297E-08   -0.94305E-08  2160   0.529E-03
   1 F= -.54885473E+03 E0= -.54885473E+03  d E =-.301156E-27
  in kB       1.67823    16.06319     3.44382    -0.65673     0.46119     0.18323
  largest force 2.3 meV/Å
```

The last point's cell, positions and forces are:

```
  volume of cell :      508.86
      direct lattice vectors                 reciprocal lattice vectors
     7.418033400 -0.002246200  0.000363200     0.134813561  0.024406767  0.009150263
    -1.312517600  7.249438000  0.001074000     0.000039288  0.137941334  0.050665471
    -0.013036500 -3.475511200  9.462404200    -0.000005179 -0.000016593  0.105675285

 POSITION                                       TOTAL-FORCE (eV/Angst)
 -----------------------------------------------------------------------------------
      2.58716      6.12206      1.79746         0.000112     -0.000619      0.000940
      3.25778      3.33935      3.59400        -0.000086     -0.000508     -0.000325
      5.32976     -1.33996      4.19594         0.001025      0.000317     -0.000339
      4.41255      3.89052      1.43489        -0.000158      0.001125      0.000568
      2.77424      0.24581      4.01395        -0.000068     -0.000784      0.000469
      1.72267      1.24096      6.22165         0.000085     -0.000391      0.000738
      7.31608     -3.05200      8.96614        -0.000226     -0.000691      0.000351
      0.89564     -1.27026      5.54313        -0.000611      0.000040     -0.000097
      2.39659      0.74700      8.70538         0.000119     -0.000052     -0.000605
      4.82124     -1.87751      9.33557         0.000095      0.000892      0.000339
      2.09573      4.50763      5.59382        -0.000244      0.000324     -0.000554
      0.70174      5.04601      3.32383        -0.000029      0.000227     -0.000207
      4.09792     -0.10876      6.68863         0.001015     -0.000460     -0.000138
      2.57928      3.22812      7.88818         0.000076     -0.000838     -0.001331
      2.51565      1.23283      1.38810         0.000536      0.001199      0.000158
      0.56090      0.03098      3.08628        -0.000348      0.000101      0.000224
      0.82887      2.49931      4.07003        -0.000076     -0.000423     -0.000090
     -0.46688      2.80550      1.29847         0.000822      0.000446      0.000591
      5.85998      3.86560      4.09149        -0.000345     -0.000518      0.000155
      4.55672      4.79293      6.62473         0.000369     -0.000016     -0.000213
      4.90618      1.81592      8.53344         0.001011      0.000775      0.000407
      4.19986      2.28952      5.76671        -0.000516     -0.000220     -0.000201
     -0.32639     -0.48908      7.95724         0.000107      0.000048     -0.000711
      0.05506      5.89546      0.95374        -0.000199     -0.000120      0.000392
      6.58531      0.85064      5.36986         0.000386     -0.000244      0.000005
      5.18466      1.21608      2.81685         0.000039      0.000939     -0.000147
     -0.38488      3.67568      6.40075         0.000119     -0.000355     -0.000123
      2.10051     -1.80265      8.00934        -0.000148      0.000734     -0.000605
     -0.01287      1.89449      8.01246        -0.000588      0.000366     -0.000532
      1.82715      3.59885      1.57567        -0.000234      0.000188     -0.000187
      5.02134      6.29090      1.53008        -0.000361     -0.000684     -0.000144
      0.48700      4.05254      4.76828        -0.000471      0.001189      0.000528
      0.85331      0.40743      4.89852         0.000546      0.000774      0.000322
      3.43461      1.64673      7.61873        -0.001556     -0.001101     -0.000193
      5.29258      2.39161      1.41853        -0.001213     -0.000733     -0.000155
      2.34960     -0.34894      2.08043        -0.000712     -0.001995      0.000891
      4.23918      4.15359      4.73975         0.000581     -0.000279      0.000537
      0.33844     -2.05533      7.62634        -0.000028      0.000441     -0.000041
      4.03205     -2.00733      7.44516         0.001164      0.000398     -0.000284
      4.62850      0.53262      4.76209         0.000007      0.000506     -0.000390
 -----------------------------------------------------------------------------------
    total drift:                                0.000218     -0.000919     -0.000932
```

Strain 3 is ε₃ = 1%.

```
point 1
DAV:  10    -0.548831499592E+03   -0.47403E-07   -0.49878E-06  3520   0.239E-02
   1 F= -.54883150E+03 E0= -.54883150E+03  d E =-.936560E-35
  in kB     -14.46074   -15.48587   -38.02165    -1.83748    -0.28393    -0.37565
  largest force 465.0 meV/Å
point 2
DAV:  10    -0.548861542489E+03   -0.75051E-06   -0.10740E-05  4448   0.276E-02
   1 F= -.54886154E+03 E0= -.54886154E+03  d E =-.818232E-26
  in kB      -8.96361    -8.40694   -17.09814     0.87396     0.59477     0.42139
  largest force 82.5 meV/Å
point 3
DAV:   7    -0.548862177035E+03    0.38770E-06   -0.35428E-06  3224   0.182E-02
   1 F= -.54886218E+03 E0= -.54886218E+03  d E =-.449180E-23
  in kB      -9.85659    -9.47869   -19.08124     0.44897     0.59130     0.24846
  largest force 10.7 meV/Å
point 4
DAV:   7    -0.548862155676E+03   -0.21944E-06   -0.18360E-06  2888   0.157E-02
   1 F= -.54886216E+03 E0= -.54886216E+03  d E =-.506175E-22
  in kB      -9.89716    -9.50083   -19.10717     0.48063     0.59907     0.21540
  largest force 8.8 meV/Å
point 5
DAV:  14    -0.548862182960E+03   -0.28318E-07   -0.25566E-07  2360   0.799E-03
   1 F= -.54886218E+03 E0= -.54886218E+03  d E =-.577835E-21
  in kB      -9.84082    -9.48905   -18.98800     0.48237     0.64071     0.25493
  largest force 3.4 meV/Å
point 6
DAV:  14    -0.548862184228E+03   -0.34706E-07   -0.41493E-07  2200   0.927E-03
   1 F= -.54886218E+03 E0= -.54886218E+03  d E =-.283827E-20
  in kB      -9.85118    -9.49771   -19.01793     0.48408     0.60826     0.24984
  largest force 3.8 meV/Å
point 7
DAV:  14    -0.548862087306E+03   -0.26415E-07   -0.24120E-07  2288   0.768E-03
   1 F= -.54886209E+03 E0= -.54886209E+03  d E =-.109633E-19
  in kB      -9.99588    -9.56802   -19.04675     0.49379     0.50338     0.22520
  largest force 9.8 meV/Å
point 8
DAV:  14    -0.548862181077E+03   -0.18790E-07   -0.22318E-07  2168   0.733E-03
   1 F= -.54886218E+03 E0= -.54886218E+03  d E =-.301955E-19
  in kB      -9.89448    -9.52301   -19.02708     0.49146     0.58542     0.24024
  largest force 5.0 meV/Å
point 9
DAV:  14    -0.548862175435E+03   -0.26106E-07   -0.25312E-07  2160   0.654E-03
   1 F= -.54886218E+03 E0= -.54886218E+03  d E =-.609963E-19
  in kB      -9.86901    -9.53620   -18.99830     0.46028     0.62973     0.23496
  largest force 6.8 meV/Å
point 10
DAV:  14    -0.548862180887E+03   -0.45355E-07   -0.43275E-07  2160   0.961E-03
   1 F= -.54886218E+03 E0= -.54886218E+03  d E =-.147019E-18
  in kB      -9.90039    -9.53528   -19.01542     0.48378     0.60052     0.24151
  largest force 3.2 meV/Å
point 11
DAV:  14    -0.548858454547E+03   -0.60918E-07   -0.61786E-07  2592   0.126E-02
   1 F= -.54885845E+03 E0= -.54885845E+03  d E =-.197739E-17
  in kB     -10.78557    -9.42620   -19.30865     1.39477    -0.28669     0.44509
  largest force 44.4 meV/Å
point 12
DAV:  14    -0.548862147631E+03   -0.91120E-07   -0.76049E-07  2544   0.133E-02
   1 F= -.54886215E+03 E0= -.54886215E+03  d E =-.829322E-18
  in kB      -9.92842    -9.51506   -19.04984     0.57760     0.52967     0.26666
  largest force 8.9 meV/Å
point 13
DAV:  14    -0.548862182060E+03   -0.19736E-07   -0.20573E-07  2216   0.768E-03
   1 F= -.54886218E+03 E0= -.54886218E+03  d E =-.127394E-17
  in kB      -9.90688    -9.53081   -19.03187     0.50923     0.60119     0.24399
  largest force 6.6 meV/Å
point 14
DAV:  14    -0.548862179684E+03   -0.54002E-07   -0.54887E-07  2160   0.103E-02
   1 F= -.54886218E+03 E0= -.54886218E+03  d E =-.252517E-17
  in kB      -9.91006    -9.54007   -19.03933     0.51241     0.58723     0.24206
  largest force 3.7 meV/Å
point 15
DAV:  14    -0.548860635248E+03   -0.12532E-06   -0.90935E-07  2400   0.153E-02
   1 F= -.54886064E+03 E0= -.54886064E+03  d E =-.392415E-16
  in kB      -9.80517    -9.48218   -19.03704     0.64898     0.31406     0.13522
  largest force 16.7 meV/Å
point 16
DAV:  14    -0.548862114232E+03   -0.82186E-07   -0.66442E-07  2400   0.129E-02
   1 F= -.54886211E+03 E0= -.54886211E+03  d E =-.103045E-16
  in kB      -9.89486    -9.51500   -19.03900     0.54906     0.55097     0.24329
  largest force 14.0 meV/Å
point 17
DAV:  14    -0.548862166183E+03   -0.16593E-07   -0.14599E-07  2216   0.565E-03
   1 F= -.54886217E+03 E0= -.54886217E+03  d E =-.121614E-16
  in kB      -9.87623    -9.51029   -19.03660     0.53857     0.57882     0.24564
  largest force 6.3 meV/Å
point 18
DAV:  14    -0.548862160989E+03   -0.37806E-07   -0.32070E-07  2160   0.911E-03
   1 F= -.54886216E+03 E0= -.54886216E+03  d E =-.192313E-16
  in kB      -9.88238    -9.51809   -19.03424     0.52436     0.58534     0.23472
  largest force 2.6 meV/Å
point 19
DAV:  14    -0.548862161200E+03   -0.74942E-08   -0.68471E-08  2124   0.445E-03
   1 F= -.54886216E+03 E0= -.54886216E+03  d E =-.288475E-16
  in kB      -9.87938    -9.51977   -19.03564     0.52504     0.58486     0.23427
  largest force 2.4 meV/Å
```

The last point's cell, positions and forces are:

```
  volume of cell :      519.14
      direct lattice vectors                 reciprocal lattice vectors
     7.418033400 -0.002268900  0.000366800     0.134813561  0.024162700  0.009059667
    -1.312517600  7.322664600  0.001084700     0.000039289  0.136561922  0.050163834
    -0.013036500 -3.510617400  9.557028200    -0.000005179 -0.000016427  0.104628996

 POSITION                                       TOTAL-FORCE (eV/Angst)
 -----------------------------------------------------------------------------------
      2.57560      6.18285      1.83973        -0.000676      0.000782      0.000074
      3.25960      3.40554      3.63294        -0.000285     -0.000272      0.000578
      5.32471     -1.34792      4.25230        -0.000454     -0.000127     -0.000182
      4.42777      3.90780      1.45612        -0.000053      0.001715      0.000645
      2.77161      0.24022      4.05913        -0.000254      0.000132      0.000062
      1.71358      1.23905      6.27929         0.000128      0.000401      0.000269
      7.32148     -3.07901      9.03170        -0.000678     -0.000107     -0.000655
      0.90365     -1.27591      5.60128         0.000291      0.000133     -0.000091
      2.38816      0.78633      8.77712         0.000556     -0.000485     -0.000605
      4.80675     -1.89077      9.42140        -0.000429      0.001140      0.000260
      2.10305      4.56317      5.64966         0.000116     -0.000869      0.000443
      0.69812      5.07930      3.36553         0.000277      0.000001      0.000542
      4.10154     -0.10512      6.75298        -0.000669     -0.000355     -0.000760
      2.59889      3.26642      7.93160         0.001789     -0.000439      0.000765
      2.49871      1.22733      1.43088        -0.000499      0.000212     -0.000364
      0.55939      0.01427      3.13124        -0.000334     -0.000407      0.000207
      0.82914      2.53116      4.14021        -0.000074      0.000172     -0.000224
     -0.46335      2.79989      1.30953         0.000777      0.001327     -0.000049
      5.85927      3.92301      4.18012         0.000242      0.000508      0.000188
      4.56348      4.84298      6.68624        -0.000189      0.000127     -0.000504
      4.90092      1.83754      8.60444         0.000726     -0.001421     -0.000177
      4.18685      2.30426      5.81567         0.000133     -0.000260      0.000212
     -0.30732     -0.50535      8.02576         0.000795     -0.000331     -0.000613
      0.04863      5.96505      0.96986        -0.000214      0.000025     -0.000322
      6.58446      0.84876      5.40018        -0.000370     -0.000641     -0.000117
      5.16879      1.23699      2.83287        -0.000040      0.000637     -0.000253
     -0.36170      3.73056      6.47170        -0.000023     -0.000472      0.000086
      2.11463     -1.81713      8.08497         0.000181     -0.001114      0.000451
     -0.02073      1.90976      8.08366         0.000005      0.000025     -0.000166
      1.83292      3.63719      1.58738         0.000270      0.000604      0.000443
      5.01499      6.34047      1.54531         0.000089      0.000395     -0.000234
      0.49195      4.09081      4.81910        -0.000397      0.000801     -0.000324
      0.85941      0.39506      4.95341         0.000479     -0.000786      0.000450
      3.43343      1.67246      7.67778        -0.000046     -0.000682      0.000244
      5.29073      2.39520      1.42055         0.002170      0.000916     -0.000144
      2.33361     -0.35884      2.11443        -0.000606      0.000015     -0.000653
      4.22617      4.21960      4.79310        -0.000743     -0.000083      0.000453
      0.35154     -2.07733      7.69717        -0.001464     -0.000743      0.000353
      4.04263     -2.01903      7.50692        -0.000644     -0.000602      0.000386
      4.62177      0.54487      4.81383         0.000117      0.000127     -0.000677
 -----------------------------------------------------------------------------------
    total drift:                                0.002968      0.002020     -0.006482
```

Strain 3 reversed is ε₃ = −1%.

```
point 1
DAV:  10    -0.548827187116E+03    0.58286E-06   -0.38098E-06  3320   0.221E-02
   1 F= -.54882719E+03 E0= -.54882719E+03  d E =-.413195E-12
  in kB       8.60022     9.70709    33.59665     2.26998     0.34149     0.45244
  largest force 499.3 meV/Å
point 2
DAV:  10    -0.548858202076E+03    0.12638E-05   -0.77821E-06  4008   0.248E-02
   1 F= -.54885820E+03 E0= -.54885820E+03  d E =-.783593E-59
  in kB       3.01194     2.58751    12.27289    -0.61027    -0.58047    -0.28637
  largest force 69.2 meV/Å
point 3
DAV:   8    -0.548858808984E+03   -0.71513E-06   -0.26515E-06  3136   0.197E-02
   1 F= -.54885881E+03 E0= -.54885881E+03  d E =-.215841E-49
  in kB       4.18655     3.54425    13.72044    -0.18325    -0.63808    -0.17574
  largest force 22.0 meV/Å
point 4
DAV:   8    -0.548858790841E+03   -0.48779E-06   -0.24183E-06  3088   0.182E-02
   1 F= -.54885879E+03 E0= -.54885879E+03  d E =-.270584E-42
  in kB       4.05853     3.60927    13.98277    -0.27977    -0.62467    -0.12895
  largest force 20.1 meV/Å
point 5
DAV:  14    -0.548858826945E+03   -0.34805E-07   -0.28039E-07  2376   0.773E-03
   1 F= -.54885883E+03 E0= -.54885883E+03  d E =-.595893E-36
  in kB       3.96134     3.62350    13.76835    -0.17132    -0.68790    -0.10873
  largest force 11.8 meV/Å
point 6
DAV:  14    -0.548858852327E+03   -0.23163E-07   -0.23371E-07  2304   0.744E-03
   1 F= -.54885885E+03 E0= -.54885885E+03  d E =-.139796E-33
  in kB       4.04715     3.51028    13.63296    -0.24610    -0.68087    -0.18365
  largest force 12.6 meV/Å
point 7
DAV:  14    -0.548858861841E+03   -0.22563E-07   -0.19332E-07  2160   0.663E-03
   1 F= -.54885886E+03 E0= -.54885886E+03  d E =-.354805E-32
  in kB       4.04794     3.57391    13.73999    -0.21443    -0.66939    -0.13929
  largest force 4.9 meV/Å
point 8
DAV:  14    -0.548858863917E+03   -0.44532E-07   -0.44480E-07  2160   0.894E-03
   1 F= -.54885886E+03 E0= -.54885886E+03  d E =-.123184E-31
  in kB       4.04832     3.62859    13.75624    -0.19641    -0.69709    -0.12517
  largest force 3.6 meV/Å
point 9
DAV:  14    -0.548858820138E+03   -0.21115E-07   -0.20123E-07  2160   0.699E-03
   1 F= -.54885882E+03 E0= -.54885882E+03  d E =-.203027E-31
  in kB       3.95041     3.69037    13.76218    -0.17097    -0.77961    -0.11575
  largest force 6.3 meV/Å
point 10
DAV:  14    -0.548858860645E+03   -0.27652E-07   -0.24195E-07  2160   0.738E-03
   1 F= -.54885886E+03 E0= -.54885886E+03  d E =-.385136E-31
  in kB       4.00911     3.60132    13.72790    -0.20973    -0.70839    -0.14364
  largest force 4.9 meV/Å
point 11
DAV:  14    -0.548858860808E+03   -0.54242E-08   -0.55572E-08  2160   0.381E-03
   1 F= -.54885886E+03 E0= -.54885886E+03  d E =-.547026E-31
  in kB       4.01826     3.60700    13.73100    -0.20794    -0.70770    -0.14289
  largest force 3.8 meV/Å
```

The last point's cell, positions and forces are:

```
  volume of cell :      508.86
      direct lattice vectors                 reciprocal lattice vectors
     7.418033400 -0.002268900  0.000359600     0.134813561  0.024162699  0.009242690
    -1.312517600  7.322664600  0.001063300     0.000039288  0.136561922  0.051177244
    -0.013036500 -3.510617400  9.367780200    -0.000005180 -0.000016428  0.106742712

 POSITION                                       TOTAL-FORCE (eV/Angst)
 -----------------------------------------------------------------------------------
      2.58947      6.17590      1.75074         0.000015      0.000171      0.000260
      3.25154      3.37701      3.56125         0.000127      0.000121     -0.000489
      5.33761     -1.35950      4.14303        -0.000055     -0.000145      0.000079
      4.43097      3.91923      1.41833        -0.001330     -0.000316     -0.000428
      2.77909      0.22077      3.97197         0.000332     -0.000256      0.000040
      1.72698      1.25302      6.15358        -0.000016      0.000310      0.000282
      7.31074     -3.06560      8.90409        -0.000124      0.000444     -0.000917
      0.89395     -1.28031      5.48831        -0.000116      0.000082     -0.000096
      2.38147      0.77997      8.60993         0.000759      0.000333     -0.000455
      4.83161     -1.89422      9.25208        -0.000129     -0.000332      0.000111
      2.09370      4.56405      5.53418        -0.000021     -0.000034     -0.000558
      0.69412      5.08791      3.26781         0.000015     -0.000349      0.000372
      4.10544     -0.10993      6.63929        -0.000167      0.000014      0.000268
      2.57483      3.27727      7.81360        -0.000387     -0.000151     -0.000321
      2.51818      1.22597      1.36427         0.001169      0.000134      0.000587
      0.56193      0.03886      3.04084         0.000319      0.000104      0.000605
      0.82506      2.53268      4.03098        -0.000418      0.000160      0.000055
     -0.45090      2.83094      1.30367        -0.001876     -0.000340      0.000335
      5.85728      3.90457      4.04520        -0.000087     -0.000114     -0.000105
      4.55007      4.82955      6.56474         0.000317     -0.000095      0.000032
      4.89519      1.85695      8.45892        -0.000376     -0.000063     -0.000319
      4.19966      2.29874      5.70984         0.000465      0.000003      0.000211
     -0.33282     -0.50759      7.88463        -0.000083     -0.000314      0.000166
      0.05064      5.96140      0.91781         0.000932      0.000600     -0.000062
      6.59127      0.85052      5.32818         0.000318      0.000325     -0.000279
      5.18779      1.22517      2.80413        -0.000544      0.000065      0.000096
     -0.38131      3.73073      6.34902        -0.000316     -0.000078      0.000011
      2.09997     -1.80329      7.95595        -0.000144      0.000030     -0.000095
     -0.04617      1.88883      7.90303        -0.000283      0.000347      0.000096
      1.84309      3.61662      1.53998         0.002790      0.000509      0.000611
      5.01802      6.34310      1.51816        -0.001274      0.000660     -0.000063
      0.48510      4.09133      4.71042         0.001646     -0.000735      0.000635
      0.85707      0.39638      4.84703        -0.000665      0.000481      0.000111
      3.42311      1.69871      7.53954        -0.001463     -0.000214      0.000130
      5.30907      2.41849      1.42095         0.003785      0.000655     -0.000082
      2.35655     -0.36335      2.03761        -0.002235     -0.002149     -0.000739
      4.23741      4.21012      4.68993        -0.000288      0.001055     -0.001081
      0.34285     -2.07246      7.56760        -0.000751     -0.000078      0.001367
      4.02438     -2.01379      7.37731         0.000022     -0.000349     -0.000165
      4.63080      0.52669      4.72626         0.000135     -0.000491     -0.000207
 -----------------------------------------------------------------------------------
    total drift:                                0.004277     -0.001634      0.001039
```

Strain 4 is ε₄ = 1.5%.

```
point 1
DAV:  10    -0.548844550103E+03    0.12542E-06   -0.39827E-06  3328   0.210E-02
   1 F= -.54884455E+03 E0= -.54884455E+03  d E =-.936026E-28
  in kB      -6.53934    -0.89970    -3.34855     0.95714   -17.58801    -3.63893
  largest force 593.3 meV/Å
point 2
DAV:  11    -0.548877069618E+03   -0.79308E-08   -0.25583E-06  3136   0.186E-02
   1 F= -.54887707E+03 E0= -.54887707E+03  d E =-.903837E-62
  in kB      -3.15410    -3.77935    -2.05871    -0.08784    -2.77789     1.61151
  largest force 97.2 meV/Å
point 3
DAV:   8    -0.548877744645E+03   -0.49250E-06   -0.23674E-06  3160   0.170E-02
   1 F= -.54887774E+03 E0= -.54887774E+03  d E =-.654329E-12
  in kB      -3.28507    -4.03619    -2.29332    -0.15594    -3.55625     1.01743
  largest force 24.2 meV/Å
point 4
DAV:   8    -0.548877676371E+03   -0.30789E-06   -0.21719E-06  3080   0.150E-02
   1 F= -.54887768E+03 E0= -.54887768E+03  d E =-.755802E-48
  in kB      -3.30713    -3.64276    -2.34936     0.00052    -4.07075     0.92551
  largest force 26.4 meV/Å
point 5
DAV:  14    -0.548877772166E+03   -0.16327E-07   -0.27563E-07  2376   0.813E-03
   1 F= -.54887777E+03 E0= -.54887777E+03  d E =-.123091E-40
  in kB      -3.28743    -3.73953    -2.26351    -0.11618    -3.83086     0.98133
  largest force 4.9 meV/Å
point 6
DAV:  14    -0.548877776246E+03   -0.16425E-07   -0.16425E-07  2208   0.632E-03
   1 F= -.54887778E+03 E0= -.54887778E+03  d E =-.133143E-36
  in kB      -3.25917    -3.82455    -2.30891    -0.12699    -3.72174     1.03821
  largest force 9.1 meV/Å
point 7
DAV:  14    -0.548877778636E+03   -0.36543E-07   -0.36563E-07  2160   0.839E-03
   1 F= -.54887778E+03 E0= -.54887778E+03  d E =-.951325E-33
  in kB      -3.26306    -3.78481    -2.31952    -0.11940    -3.79208     1.00304
  largest force 3.5 meV/Å
point 8
DAV:  14    -0.548877767847E+03   -0.41910E-07   -0.35271E-07  2160   0.720E-03
   1 F= -.54887777E+03 E0= -.54887777E+03  d E =-.917686E-30
  in kB      -3.30302    -3.75459    -2.27608    -0.11358    -3.83254     0.97693
  largest force 3.7 meV/Å
point 9
DAV:  14    -0.548877779554E+03   -0.43627E-07   -0.44251E-07  2160   0.991E-03
   1 F= -.54887778E+03 E0= -.54887778E+03  d E =-.156019E-28
  in kB      -3.29916    -3.78476    -2.28519    -0.13197    -3.79250     0.98808
  largest force 5.6 meV/Å
point 10
DAV:  14    -0.548876706916E+03   -0.55872E-07   -0.47137E-07  2384   0.112E-02
   1 F= -.54887671E+03 E0= -.54887671E+03  d E =-.960816E-28
  in kB      -3.00633    -4.35837    -2.53208    -0.20967    -3.27762     1.11617
  largest force 24.5 meV/Å
point 11
DAV:  14    -0.548877739515E+03   -0.51856E-07   -0.32652E-07  2400   0.942E-03
   1 F= -.54887774E+03 E0= -.54887774E+03  d E =-.103624E-26
  in kB      -3.19659    -3.90082    -2.36120    -0.16875    -3.68800     1.01428
  largest force 7.1 meV/Å
point 12
DAV:  14    -0.548877776965E+03   -0.26415E-07   -0.19763E-07  2184   0.645E-03
   1 F= -.54887778E+03 E0= -.54887778E+03  d E =-.438766E-26
  in kB      -3.22814    -3.84888    -2.33545    -0.13760    -3.72766     1.00297
  largest force 3.8 meV/Å
point 13
DAV:  14    -0.548877777084E+03   -0.46675E-08   -0.45775E-08  2160   0.361E-03
   1 F= -.54887778E+03 E0= -.54887778E+03  d E =-.216052E-25
  in kB      -3.23271    -3.84869    -2.33579    -0.14070    -3.72834     1.00218
  largest force 2.7 meV/Å
```

The last point's cell, positions and forces are:

```
  volume of cell :      513.97
      direct lattice vectors                 reciprocal lattice vectors
     7.418033400 -0.002266200  0.000346200     0.134813561  0.024095428  0.008969548
    -1.312517600  7.322672700  0.055994000     0.000039289  0.136189591  0.049644050
    -0.013036500 -3.439649400  9.436074600    -0.000005179 -0.000809038  0.105681352

 POSITION                                       TOTAL-FORCE (eV/Angst)
 -----------------------------------------------------------------------------------
      2.59032      6.21833      1.84712        -0.000185      0.000649     -0.000114
      3.25580      3.44069      3.63188         0.000447     -0.000125      0.000228
      5.32978     -1.31018      4.19165        -0.000007      0.000373     -0.000382
      4.40668      3.91781      1.45871         0.001030      0.000116      0.000073
      2.77909      0.27578      4.01692        -0.000218      0.000113     -0.000332
      1.72114      1.28331      6.22431        -0.000106     -0.000030      0.000009
      7.29181     -3.02238      8.95037        -0.000097     -0.000157      0.000070
      0.89923     -1.23949      5.53332         0.000139      0.000311     -0.000015
      2.38953      0.80929      8.70313        -0.000099      0.000137     -0.000417
      4.81493     -1.82200      9.31351         0.000212      0.000709      0.000555
      2.09381      4.59916      5.63163         0.000368     -0.000215      0.000172
      0.69769      5.13410      3.36187        -0.000187      0.000059      0.000055
      4.10349     -0.06979      6.69663        -0.000043      0.000275      0.000130
      2.59439      3.30351      7.90407         0.000368      0.000386      0.000071
      2.51650      1.26700      1.40455        -0.000081     -0.000161      0.000061
      0.56618      0.07104      3.08253        -0.000331     -0.000290      0.000520
      0.82537      2.58026      4.10209        -0.000105     -0.000018     -0.000024
     -0.46997      2.86422      1.29407         0.001986      0.000283     -0.000172
      5.85886      3.96507      4.13883        -0.000405      0.000369      0.000440
      4.55285      4.87299      6.66333         0.000172      0.000079     -0.000267
      4.90554      1.87830      8.54727        -0.000186     -0.000187      0.000127
      4.19891      2.34055      5.78309        -0.000070      0.000471     -0.000494
     -0.31812     -0.46248      7.92751         0.000039     -0.000104     -0.000217
      0.06374      5.99748      0.98967        -0.000802     -0.000355     -0.000556
      6.58977      0.88917      5.36127        -0.000116     -0.000202      0.000262
      5.18680      1.26625      2.82629        -0.000332     -0.000160      0.000291
     -0.37939      3.76354      6.44186         0.000000      0.000066     -0.000153
      2.09993     -1.78994      8.00146         0.000730     -0.000163      0.000304
     -0.02113      1.93736      8.02169         0.000492      0.000151     -0.000419
      1.82669      3.65578      1.61851        -0.001464     -0.001056      0.000618
      5.02739      6.34327      1.59447         0.000525     -0.000623      0.000327
      0.48521      4.13206      4.80313         0.000024      0.000211      0.000213
      0.86165      0.44017      4.90027         0.000537     -0.000021     -0.000676
      3.43594      1.71850      7.62499         0.000063     -0.000173      0.000100
      5.29374      2.42297      1.41633        -0.002466     -0.000785     -0.000596
      2.35115     -0.32536      2.07346         0.001372      0.000471      0.000244
      4.23489      4.25576      4.77881         0.000716     -0.000370      0.000291
      0.33857     -2.03508      7.61241        -0.001434     -0.000148     -0.000324
      4.02831     -1.98191      7.42740         0.000356     -0.000546      0.000597
      4.62773      0.57748      4.77520        -0.000845      0.000659     -0.000600
 -----------------------------------------------------------------------------------
    total drift:                               -0.002533     -0.001304     -0.003951
```

Strain 4 reversed is ε₄ = −1.5%.

```
point 1
DAV:  10    -0.548844746830E+03    0.34244E-07   -0.65225E-06  3824   0.242E-02
   1 F= -.54884475E+03 E0= -.54884475E+03  d E =-.181282E-34
  in kB       0.22640    -5.09220    -2.43521    -0.61221    17.47096     3.62454
  largest force 582.0 meV/Å
point 2
DAV:  11    -0.548876951460E+03   -0.15950E-06   -0.30204E-06  3192   0.214E-02
   1 F= -.54887695E+03 E0= -.54887695E+03  d E =-.539671E-15
  in kB      -3.66213    -2.64736    -3.83101     0.44985     2.73643    -1.37752
  largest force 110.8 meV/Å
point 3
DAV:   8    -0.548877634754E+03   -0.26425E-06   -0.23751E-06  3120   0.196E-02
   1 F= -.54887763E+03 E0= -.54887763E+03  d E =-.894335E-38
  in kB      -3.34740    -2.72799    -4.39257     0.39685     3.50864    -1.00110
  largest force 28.6 meV/Å
point 4
DAV:   8    -0.548877679044E+03   -0.47838E-06   -0.22821E-06  3056   0.166E-02
   1 F= -.54887768E+03 E0= -.54887768E+03  d E =-.159572E-35
  in kB      -3.25995    -2.83668    -4.32190     0.28539     4.07329    -0.81021
  largest force 23.6 meV/Å
point 5
DAV:  14    -0.548877704629E+03   -0.24793E-07   -0.29305E-07  2384   0.845E-03
   1 F= -.54887770E+03 E0= -.54887770E+03  d E =-.198198E-31
  in kB      -3.26950    -2.71324    -4.24557     0.40461     3.84079    -0.87105
  largest force 7.4 meV/Å
point 6
DAV:  14    -0.548877705118E+03   -0.19409E-07   -0.17676E-07  2208   0.615E-03
   1 F= -.54887771E+03 E0= -.54887771E+03  d E =-.187214E-28
  in kB      -3.27645    -2.71863    -4.25353     0.33722     3.73182    -0.95266
  largest force 7.7 meV/Å
point 7
DAV:  14    -0.548877712039E+03   -0.25793E-07   -0.23976E-07  2160   0.679E-03
   1 F= -.54887771E+03 E0= -.54887771E+03  d E =-.115170E-25
  in kB      -3.25835    -2.75805    -4.26963     0.34506     3.86035    -0.89016
  largest force 3.9 meV/Å
point 8
DAV:  14    -0.548877712207E+03   -0.37107E-07   -0.39633E-07  2160   0.896E-03
   1 F= -.54887771E+03 E0= -.54887771E+03  d E =-.106587E-23
  in kB      -3.27291    -2.75249    -4.27403     0.36293     3.83800    -0.88709
  largest force 3.3 meV/Å
point 9
DAV:  14    -0.548877502382E+03   -0.37657E-07   -0.26545E-07  2400   0.732E-03
   1 F= -.54887750E+03 E0= -.54887750E+03  d E =-.110854E-22
  in kB      -3.60103    -2.71871    -4.21274     0.50847     3.61299    -0.90603
  largest force 10.9 meV/Å
point 10
DAV:  14    -0.548877702832E+03   -0.26230E-07   -0.25846E-07  2384   0.753E-03
   1 F= -.54887770E+03 E0= -.54887770E+03  d E =-.124646E-21
  in kB      -3.32126    -2.72662    -4.25012     0.38097     3.76763    -0.91605
  largest force 3.6 meV/Å
point 11
DAV:  14    -0.548877702973E+03   -0.55916E-08   -0.54794E-08  2154   0.374E-03
   1 F= -.54887770E+03 E0= -.54887770E+03  d E =-.405434E-21
  in kB      -3.32239    -2.72894    -4.25381     0.38141     3.76871    -0.91619
  largest force 2.2 meV/Å
```

The last point's cell, positions and forces are:

```
  volume of cell :      513.97
      direct lattice vectors                 reciprocal lattice vectors
     7.418033400 -0.002271600  0.000380200     0.134813561  0.024232690  0.009332009
    -1.312517600  7.322656500 -0.053846000     0.000039288  0.136949617  0.051692594
    -0.013036500 -3.581585400  9.488733800    -0.000005179  0.000776181  0.105681107

 POSITION                                       TOTAL-FORCE (eV/Angst)
 -----------------------------------------------------------------------------------
      2.57483      6.14370      1.74269         0.000145      0.000676      0.000547
      3.25435      3.34373      3.56090         0.000401      0.000434      0.000158
      5.33178     -1.39650      4.20220         0.000042     -0.000218      0.000273
      4.45335      3.91164      1.41923        -0.000836     -0.001213      0.000101
      2.77087      0.18630      4.01338         0.000436     -0.000200      0.000055
      1.71932      1.20826      6.20903         0.000189     -0.000135     -0.000162
      7.33656     -3.12363      8.98531        -0.000688     -0.000293     -0.000209
      0.90053     -1.31762      5.55824        -0.000110     -0.000203      0.000071
      2.38103      0.75580      8.68368         0.000155     -0.000427     -0.000042
      4.82180     -1.95861      9.36065        -0.000420      0.000349     -0.000045
      2.10318      4.52635      5.55288         0.000007     -0.000032      0.000009
      0.69593      5.03195      3.27123        -0.000063      0.000092     -0.000418
      4.10205     -0.14645      6.69295         0.000104      0.000037     -0.000109
      2.58329      3.23965      7.84192         0.000229      0.000130     -0.000305
      2.49634      1.18725      1.38998         0.001735      0.000897      0.000219
      0.55373     -0.02106      3.09117         0.000619      0.000624     -0.000005
      0.82735      2.48233      4.06925        -0.000392      0.000236      0.000167
     -0.44420      2.76983      1.31913        -0.000274      0.000951     -0.000061
      5.85752      3.86450      4.08696        -0.000541     -0.000337      0.000019
      4.56084      4.80077      6.58677        -0.000084     -0.000327     -0.000069
      4.89224      1.81220      8.51505        -0.000230     -0.000802     -0.000349
      4.18720      2.26256      5.74213         0.000239     -0.000247      0.000213
     -0.31927     -0.55146      7.98382        -0.000224     -0.000381     -0.000044
      0.03600      5.92881      0.89662         0.001110      0.000861     -0.000638
      6.58564      0.80862      5.36901        -0.000107      0.000096      0.000027
      5.17019      1.19895      2.81223        -0.000439     -0.000259      0.000340
     -0.36328      3.69663      6.37905        -0.001135      0.000102     -0.000329
      2.11506     -1.83512      8.04372         0.000012     -0.000505      0.000206
     -0.04539      1.85969      7.96567         0.000280     -0.000357      0.000035
      1.84983      3.59988      1.50428        -0.000023      0.000339     -0.000456
      5.00575      6.34118      1.46770        -0.000282      0.000326      0.000391
      0.49205      4.04907      4.72596         0.001193     -0.001625      0.000990
      0.85446      0.34989      4.90105        -0.000999      0.000283      0.001091
      3.42177      1.65112      7.59127        -0.000205      0.000523     -0.000861
      5.30672      2.39337      1.42596         0.001032      0.001001     -0.000385
      2.33789     -0.39592      2.07788        -0.001107     -0.001862      0.000415
      4.22779      4.17528      4.70369         0.000325      0.001102     -0.001185
      0.35611     -2.11663      7.65321         0.000367      0.000817     -0.000356
      4.03883     -2.05107      7.45683        -0.000314     -0.000165      0.000563
      4.62479      0.49514      4.76300        -0.000146     -0.000288      0.000139
 -----------------------------------------------------------------------------------
    total drift:                                0.002521     -0.000571     -0.000986
```

Strain 5 is ε₅ = 1.5%.

```
point 1
DAV:  10    -0.548848326678E+03    0.50204E-07   -0.51402E-06  3488   0.227E-02
   1 F= -.54884833E+03 E0= -.54884833E+03  d E =-.531115E-42
  in kB      -3.96698    -1.25347    -3.65667    -2.44308    -3.52082   -16.08588
  largest force 558.3 meV/Å
point 2
DAV:  11    -0.548874337037E+03    0.48029E-07   -0.20813E-06  3088   0.198E-02
   1 F= -.54887434E+03 E0= -.54887434E+03  d E =-.116497E-56
  in kB      -3.33103    -3.74579    -2.40128    -0.05010     1.63507    -4.00597
  largest force 99.8 meV/Å
point 3
DAV:   7    -0.548874739377E+03   -0.12497E-05   -0.10192E-05  4080   0.231E-02
   1 F= -.54887474E+03 E0= -.54887474E+03  d E =-.137647E-11
  in kB      -3.53578    -3.44250    -2.98440    -0.35920     1.04910    -4.69663
  largest force 12.7 meV/Å
point 4
DAV:   7    -0.548874799548E+03   -0.17274E-05   -0.13548E-05  4904   0.226E-02
   1 F= -.54887480E+03 E0= -.54887480E+03  d E =-.181264E-52
  in kB      -3.57202    -3.31000    -2.97551    -0.49230     0.80942    -5.35734
  largest force 29.0 meV/Å
point 5
DAV:  14    -0.548874845632E+03   -0.20169E-07   -0.22844E-07  2352   0.776E-03
   1 F= -.54887485E+03 E0= -.54887485E+03  d E =-.391575E-49
  in kB      -3.47035    -3.36209    -2.84570    -0.35101     0.97581    -5.07952
  largest force 6.5 meV/Å
point 6
DAV:  14    -0.548874848073E+03   -0.34699E-07   -0.33137E-07  2160   0.767E-03
   1 F= -.54887485E+03 E0= -.54887485E+03  d E =-.364541E-48
  in kB      -3.50702    -3.41035    -2.83857    -0.38289     0.99588    -5.03889
  largest force 4.7 meV/Å
point 7
DAV:  14    -0.548874848283E+03   -0.27841E-07   -0.30451E-07  2160   0.846E-03
   1 F= -.54887485E+03 E0= -.54887485E+03  d E =-.391264E-47
  in kB      -3.50294    -3.38076    -2.85842    -0.39791     0.96291    -5.10016
  largest force 3.1 meV/Å
point 8
DAV:  14    -0.548873673611E+03   -0.55992E-07   -0.48556E-07  2400   0.106E-02
   1 F= -.54887367E+03 E0= -.54887367E+03  d E =-.512504E-46
  in kB      -3.51889    -2.89693    -3.39022    -0.65823     0.44561    -6.17074
  largest force 72.0 meV/Å
point 9
DAV:  14    -0.548874843440E+03   -0.53758E-07   -0.50510E-07  2400   0.115E-02
   1 F= -.54887484E+03 E0= -.54887484E+03  d E =-.201713E-44
  in kB      -3.50833    -3.36125    -2.89907    -0.40134     0.93831    -5.15705
  largest force 5.4 meV/Å
point 10
DAV:  14    -0.548874843702E+03   -0.10379E-07   -0.91118E-08  2160   0.458E-03
   1 F= -.54887484E+03 E0= -.54887484E+03  d E =-.114251E-41
  in kB      -3.50021    -3.35453    -2.89495    -0.40143     0.93942    -5.15700
  largest force 4.5 meV/Å
```

The last point's cell, positions and forces are:

```
  volume of cell :      513.97
      direct lattice vectors                 reciprocal lattice vectors
     7.418036100 -0.002268900  0.055998500     0.134752514  0.024162699  0.008139620
    -1.312509500  7.322664600 -0.008769900    -0.000340722  0.136561922  0.050668027
     0.057931500 -3.510617400  9.462306400    -0.000797789 -0.000016427  0.105681269

 POSITION                                       TOTAL-FORCE (eV/Angst)
 -----------------------------------------------------------------------------------
      2.60872      6.17795      1.80199         0.001481     -0.001048      0.000346
      3.30155      3.38611      3.62637         0.002168      0.001822      0.001831
      5.36925     -1.35320      4.22543         0.001465     -0.000183      0.000358
      4.45912      3.91636      1.47543         0.001176     -0.000267      0.001057
      2.81230      0.23319      4.03366        -0.000195     -0.000582      0.000321
      1.75372      1.24878      6.23319        -0.001314     -0.001921     -0.000804
      7.35039     -3.07564      9.02912        -0.001190     -0.000999      0.001417
      0.94409     -1.28217      5.56048        -0.000997      0.000912     -0.000671
      2.42989      0.77819      8.71139        -0.001711     -0.000873      0.000155
      4.87938     -1.86843      9.35745         0.000432      0.000232     -0.000730
      2.13826      4.56215      5.61103        -0.000678      0.000084     -0.000369
      0.73906      5.08458      3.32585        -0.000341      0.000374     -0.000944
      4.13988     -0.10755      6.72183        -0.000058      0.000068     -0.000151
      2.62820      3.27352      7.89868        -0.001628      0.000694      0.000205
      2.53918      1.22954      1.41722        -0.000038      0.000921     -0.000000
      0.59756      0.02289      3.10048         0.000258     -0.000080      0.000658
      0.86988      2.53279      4.09067        -0.000099      0.000163      0.000058
     -0.43445      2.81995      1.27061         0.001323     -0.001495     -0.000388
      5.90343      3.91642      4.16325         0.000421     -0.000983     -0.000149
      4.59612      4.83484      6.65407        -0.000101      0.000014     -0.000346
      4.94138      1.85031      8.56775        -0.002588      0.000504     -0.001882
      4.23046      2.29838      5.79360         0.000169      0.000045     -0.000565
     -0.28522     -0.51041      7.94099        -0.001362      0.000507     -0.001341
      0.07164      5.97212      0.94640         0.000726      0.001774      0.000488
      6.62292      0.84434      5.41080         0.000079     -0.000122      0.000073
      5.21399      1.23035      2.84386         0.001238      0.000194      0.000965
     -0.33397      3.72309      6.41337        -0.000683     -0.000572     -0.000354
      2.14304     -1.81438      8.04218         0.000050     -0.000079     -0.000325
      0.01855      1.89553      8.00702         0.002301      0.000917      0.000407
      1.86575      3.62150      1.58693         0.000040      0.000150      0.000793
      5.04363      6.33954      1.59620        -0.001047      0.002391     -0.000648
      0.53283      4.09097      4.77368         0.001009     -0.000990      0.001564
      0.89961      0.39364      4.91650         0.000962      0.000317      0.002553
      3.47762      1.69007      7.63728         0.004387     -0.000829      0.000253
      5.32265      2.40689      1.44224        -0.001510      0.000986      0.000359
      2.37203     -0.35962      2.09079        -0.003539     -0.000938      0.000294
      4.27092      4.21677      4.77241        -0.002153     -0.001511     -0.002765
      0.38712     -2.07914      7.63675         0.000752     -0.000383     -0.001403
      4.07281     -2.01442      7.47432         0.000173      0.000366     -0.000454
      4.66263      0.53568      4.79680         0.000625      0.000419      0.000133
 -----------------------------------------------------------------------------------
    total drift:                               -0.002596      0.000949     -0.001555
```

Strain 5 reversed is ε₅ = −1.5%.

```
point 1
DAV:  10    -0.548848060680E+03    0.15120E-06   -0.48228E-06  3464   0.219E-02
   1 F= -.54884806E+03 E0= -.54884806E+03  d E =-.158300E-49
  in kB      -2.14744    -5.17764    -2.38426     2.79360     3.73296    16.22270
  largest force 567.2 meV/Å
point 2
DAV:  11    -0.548874326125E+03    0.59394E-07   -0.25021E-06  3136   0.195E-02
   1 F= -.54887433E+03 E0= -.54887433E+03  d E =-.611413E-12
  in kB      -2.96343    -2.85172    -3.54605     0.34798    -1.51866     3.96963
  largest force 83.5 meV/Å
point 3
DAV:   7    -0.548874748651E+03   -0.22008E-06   -0.29544E-06  3080   0.168E-02
   1 F= -.54887475E+03 E0= -.54887475E+03  d E =-.571486E-37
  in kB      -3.08984    -2.97209    -3.44815     0.54130    -1.01652     4.74522
  largest force 11.7 meV/Å
point 4
DAV:   7    -0.548874781933E+03   -0.35435E-06   -0.41399E-06  3376   0.155E-02
   1 F= -.54887478E+03 E0= -.54887478E+03  d E =-.819477E-35
  in kB      -2.95936    -3.03586    -3.38000     0.56354    -0.87541     5.13479
  largest force 14.5 meV/Å
point 5
DAV:  14    -0.548874787639E+03   -0.18172E-07   -0.21058E-07  2312   0.773E-03
   1 F= -.54887479E+03 E0= -.54887479E+03  d E =-.122302E-31
  in kB      -2.97825    -3.00581    -3.37371     0.63205    -0.95409     5.03079
  largest force 5.4 meV/Å
point 6
DAV:  14    -0.548874788642E+03   -0.18561E-07   -0.19049E-07  2184   0.676E-03
   1 F= -.54887479E+03 E0= -.54887479E+03  d E =-.152960E-29
  in kB      -3.02205    -3.01729    -3.43001     0.54978    -0.96100     4.93673
  largest force 8.8 meV/Å
point 7
DAV:  14    -0.548874803099E+03   -0.13271E-07   -0.21804E-07  2160   0.780E-03
   1 F= -.54887480E+03 E0= -.54887480E+03  d E =-.773545E-28
  in kB      -2.97015    -2.98165    -3.41910     0.59441    -0.93799     5.07778
  largest force 3.8 meV/Å
point 8
DAV:  14    -0.548874800560E+03   -0.42161E-07   -0.37405E-07  2160   0.888E-03
   1 F= -.54887480E+03 E0= -.54887480E+03  d E =-.336470E-26
  in kB      -2.98892    -3.02488    -3.40933     0.59591    -0.93687     5.05692
  largest force 4.6 meV/Å
point 9
DAV:  14    -0.548874801030E+03   -0.30395E-07   -0.32266E-07  2160   0.807E-03
   1 F= -.54887480E+03 E0= -.54887480E+03  d E =-.419738E-25
  in kB      -2.98884    -3.01616    -3.41121     0.59896    -0.94327     5.05362
  largest force 3.4 meV/Å
point 10
DAV:  14    -0.548874801207E+03   -0.77089E-08   -0.61127E-08  2160   0.410E-03
   1 F= -.54887480E+03 E0= -.54887480E+03  d E =-.496984E-24
  in kB      -2.99156    -3.01487    -3.40990     0.59672    -0.94388     5.05284
  largest force 2.4 meV/Å
```

The last point's cell, positions and forces are:

```
  volume of cell :      513.97
      direct lattice vectors                 reciprocal lattice vectors
     7.418030700 -0.002268900 -0.055272100     0.134889775  0.024162700  0.010161936
    -1.312525700  7.322664600  0.010917900     0.000419303  0.136561922  0.050668616
    -0.084004500 -3.510617400  9.462502000     0.000787431 -0.000016428  0.105681191

 POSITION                                       TOTAL-FORCE (eV/Angst)
 -----------------------------------------------------------------------------------
      2.55653      6.18455      1.78497         0.000499     -0.000164     -0.000139
      3.20877      3.39628      3.56758        -0.000365      0.000325     -0.000038
      5.28956     -1.35342      4.16814         0.000173     -0.000447      0.000527
      4.40189      3.91248      1.40201         0.000464     -0.000615      0.000182
      2.73701      0.22991      3.99576         0.000664      0.000152     -0.000069
      1.68679      1.24457      6.19913         0.000215      0.000277      0.000196
      7.27853     -3.07186      8.90563        -0.000585      0.000265     -0.000187
      0.85674     -1.27393      5.53177         0.000059      0.000039     -0.000314
      2.33964      0.78705      8.67552        -0.000156      0.000077      0.000171
      4.75771     -1.91206      9.31607        -0.000000     -0.000109     -0.001284
      2.05914      4.56196      5.57422        -0.000388      0.000009     -0.000051
      0.65619      5.08332      3.30823        -0.000071      0.000118     -0.000190
      4.06498     -0.10888      6.66737        -0.000450      0.000053      0.000317
      2.55280      3.27018      7.84901        -0.000444      0.000314      0.000072
      2.47122      1.22384      1.37679         0.001079      0.000208      0.000021
      0.52087      0.02651      3.07354         0.000457      0.000455     -0.000659
      0.78177      2.53037      4.07962        -0.000176      0.000535      0.000184
     -0.47837      2.81208      1.34559         0.000509     -0.000355     -0.000410
      5.81301      3.91511      4.06347        -0.000273     -0.000013      0.000021
      4.51849      4.84050      6.59553        -0.000623      0.000000      0.000708
      4.85673      1.83647      8.49554        -0.000338      0.000353     -0.000031
      4.15681      2.30521      5.73263        -0.000095      0.000158      0.000049
     -0.35052     -0.50304      7.97218        -0.000785     -0.000257     -0.000177
      0.02745      5.95222      0.94100         0.000874      0.001021     -0.000628
      6.55212      0.85288      5.32022         0.000241      0.000166     -0.000311
      5.14051      1.23507      2.79482         0.000347     -0.000509      0.000177
     -0.40856      3.73759      6.40734        -0.000739      0.000123      0.000086
      2.07235     -1.81103      8.00197        -0.000588     -0.000413      0.000414
     -0.08606      1.90226      7.97943         0.000823      0.000092      0.000431
      1.81102      3.63489      1.53683         0.000778     -0.000824     -0.000271
      4.98922      6.34627      1.46162        -0.000785      0.000792     -0.000091
      0.44435      4.09074      4.75552         0.000407     -0.001544     -0.000098
      0.81588      0.39709      4.88432        -0.000667     -0.000801      0.000579
      3.38026      1.67885      7.57958         0.001106     -0.001088     -0.000366
      5.27842      2.40823      1.39945        -0.001167      0.001913      0.000759
      2.31701     -0.36254      2.06055        -0.000922     -0.000007      0.000454
      4.19137      4.21470      4.71003         0.000865      0.000677     -0.000542
      0.30814     -2.07207      7.62888        -0.000576      0.000089     -0.000419
      3.99487     -2.01852      7.40968         0.000412      0.000005      0.000515
      4.58908      0.53766      4.74168         0.000220     -0.001072      0.000412
 -----------------------------------------------------------------------------------
    total drift:                               -0.000787      0.002318     -0.004794
```

Strain 6 is ε₆ = 1.5%.

```
point 1
DAV:  10    -0.548856461854E+03    0.14997E-06   -0.47836E-06  3512   0.233E-02
   1 F= -.54885646E+03 E0= -.54885646E+03  d E =-.835210E-12
  in kB      -3.88740     1.65955    -6.35467   -12.90139     0.85672    -2.61858
  largest force 539.5 meV/Å
point 2
DAV:  10    -0.548874937715E+03    0.19991E-05   -0.93560E-06  3832   0.252E-02
   1 F= -.54887494E+03 E0= -.54887494E+03  d E =-.446458E-57
  in kB      -4.77029    -3.02431    -2.47755    -3.30889    -0.25086     0.03415
  largest force 87.3 meV/Å
point 3
DAV:  11    -0.548875704662E+03   -0.59903E-07   -0.30242E-06  3128   0.180E-02
   1 F= -.54887570E+03 E0= -.54887570E+03  d E =-.281233E-47
  in kB      -4.41039    -2.59858    -2.42235    -4.31308    -0.22536    -0.39261
  largest force 59.3 meV/Å
point 4
DAV:   8    -0.548876322435E+03   -0.35796E-06   -0.29570E-06  3200   0.182E-02
   1 F= -.54887632E+03 E0= -.54887632E+03  d E =-.605673E-45
  in kB      -4.54681    -2.18043    -2.85346    -4.89341    -0.14317    -0.53815
  largest force 21.7 meV/Å
point 5
DAV:  14    -0.548876458460E+03   -0.17317E-07   -0.21327E-07  2376   0.764E-03
   1 F= -.54887646E+03 E0= -.54887646E+03  d E =-.404433E-42
  in kB      -4.61390    -2.32297    -2.81745    -4.65848    -0.15747    -0.47218
  largest force 5.9 meV/Å
point 6
DAV:  14    -0.548876520691E+03   -0.21857E-07   -0.22922E-07  2224   0.732E-03
   1 F= -.54887652E+03 E0= -.54887652E+03  d E =-.479222E-41
  in kB      -4.58569    -2.38127    -2.77478    -4.53597    -0.16995    -0.42272
  largest force 6.4 meV/Å
point 7
DAV:  14    -0.548876498063E+03   -0.17997E-07   -0.19601E-07  2160   0.638E-03
   1 F= -.54887650E+03 E0= -.54887650E+03  d E =-.241236E-40
  in kB      -4.56049    -2.30163    -2.80596    -4.60604    -0.19517    -0.46505
  largest force 6.9 meV/Å
point 8
DAV:  14    -0.548876523561E+03   -0.23989E-07   -0.23215E-07  2160   0.811E-03
   1 F= -.54887652E+03 E0= -.54887652E+03  d E =-.105708E-39
  in kB      -4.56055    -2.22809    -2.86034    -4.61514    -0.23017    -0.47914
  largest force 3.8 meV/Å
point 9
DAV:  14    -0.548876528264E+03   -0.36187E-07   -0.40855E-07  2160   0.979E-03
   1 F= -.54887653E+03 E0= -.54887653E+03  d E =-.354815E-39
  in kB      -4.61132    -2.31577    -2.82893    -4.57800    -0.18957    -0.44569
  largest force 5.2 meV/Å
point 10
DAV:  14    -0.548876528466E+03   -0.85711E-08   -0.72883E-08  2160   0.443E-03
   1 F= -.54887653E+03 E0= -.54887653E+03  d E =-.211025E-38
  in kB      -4.60576    -2.31835    -2.83094    -4.57662    -0.18979    -0.44601
  largest force 4.5 meV/Å
```

The last point's cell, positions and forces are:

```
  volume of cell :      513.97
      direct lattice vectors                 reciprocal lattice vectors
     7.418016400  0.053366400  0.000363200     0.134639914  0.023152900  0.009150263
    -1.257597600  7.312820700  0.001074000    -0.000984982  0.136569310  0.050665472
    -0.039366100 -3.510715200  9.462404200    -0.000005056 -0.000016390  0.105675285

 POSITION                                       TOTAL-FORCE (eV/Angst)
 -----------------------------------------------------------------------------------
      2.63164      6.18983      1.80877        -0.000951      0.000977      0.000386
      3.29485      3.43574      3.58669        -0.000929     -0.000504     -0.001023
      5.33240     -1.30863      4.20150         0.000126      0.000669     -0.000259
      4.46724      3.94725      1.43112        -0.000399      0.000488     -0.000179
      2.77267      0.24856      4.01445         0.000388     -0.000014     -0.000106
      1.71938      1.24720      6.22483         0.000402     -0.000256      0.000070
      7.31196     -3.02067      8.96177         0.000000      0.000258      0.000305
      0.88143     -1.26998      5.54250        -0.000070      0.000265     -0.000433
      2.39418      0.81077      8.70036         0.000335     -0.000095      0.000382
      4.80594     -1.86586      9.33915        -0.000131      0.000143      0.000282
      2.13989      4.59207      5.58815        -0.000862      0.000278      0.000323
      0.72652      5.08681      3.31752        -0.000042     -0.000297     -0.000104
      4.10660     -0.07301      6.69710         0.000227      0.000396      0.000324
      2.59596      3.29786      7.86800         0.000553     -0.000617     -0.000648
      2.49403      1.23421      1.38389         0.001045      0.000573      0.000083
      0.55599      0.03674      3.08405         0.000233      0.000358      0.000054
      0.87245      2.53714      4.08956         0.000043      0.000093      0.000449
     -0.42208      2.78091      1.31164         0.000619      0.000164     -0.000151
      5.89807      3.94283      4.12489        -0.000234     -0.000102      0.000330
      4.59451      4.86147      6.62935         0.000098     -0.000207     -0.000014
      4.90420      1.88803      8.53571         0.000463      0.000637      0.000165
      4.19249      2.33409      5.76137        -0.000109     -0.000031     -0.000002
     -0.35620     -0.50611      7.95239        -0.000038     -0.000296      0.000258
      0.10430      5.94849      0.94478         0.000433      0.000108      0.000352
      6.58704      0.91962      5.35286         0.000125     -0.000078     -0.000106
      5.17869      1.26671      2.81351        -0.000061      0.000206     -0.000682
     -0.32083      3.73418      6.41559        -0.000152      0.000136     -0.000313
      2.08856     -1.77019      8.01749        -0.000608      0.000382     -0.000256
     -0.03153      1.89664      7.99456        -0.001843     -0.000583     -0.000711
      1.86374      3.64288      1.55939        -0.000333     -0.001675     -0.000153
      5.06576      6.37128      1.53726         0.000407     -0.000575      0.001427
      0.53299      4.09713      4.76771        -0.000155      0.001895     -0.001168
      0.85865      0.40710      4.90042        -0.000348     -0.001197     -0.001266
      3.43628      1.71118      7.61218        -0.002484      0.003685     -0.000631
      5.33129      2.43842      1.41646        -0.001388     -0.002994      0.000796
      2.33361     -0.34682      2.07365         0.002743     -0.003362      0.000382
      4.26876      4.24613      4.74361         0.001461     -0.000203      0.001453
      0.33321     -2.06621      7.63174         0.001672      0.000996     -0.000164
      4.01636     -1.98293      7.44351        -0.000328     -0.000011      0.000412
      4.62380      0.57305      4.76616         0.000093      0.000391      0.000140
 -----------------------------------------------------------------------------------
    total drift:                                0.002597      0.000666     -0.004452
```

Strain 6 reversed is ε₆ = −1.5%.

```
point 1
DAV:  10    -0.548855157495E+03    0.18172E-06   -0.42472E-06  3392   0.216E-02
   1 F= -.54885516E+03 E0= -.54885516E+03  d E =-.134888E-14
  in kB      -2.38143    -7.92713    -0.14645    13.03555    -0.71087     2.61171
  largest force 534.6 meV/Å
point 2
DAV:  10    -0.548874098988E+03    0.14932E-05   -0.89477E-06  3832   0.240E-02
   1 F= -.54887410E+03 E0= -.54887410E+03  d E =-.695823E-12
  in kB      -2.02601    -3.81774    -4.66054     3.40402     0.40506     0.14545
  largest force 105.4 meV/Å
point 3
DAV:   9    -0.548874845202E+03    0.17460E-05   -0.96897E-06  4048   0.249E-02
   1 F= -.54887485E+03 E0= -.54887485E+03  d E =-.108966E-12
  in kB      -1.58457    -3.66226    -3.95674     4.60607     0.31590     0.48138
  largest force 25.7 meV/Å
point 4
DAV:   9    -0.548875223095E+03   -0.53046E-06   -0.25439E-06  3128   0.182E-02
   1 F= -.54887522E+03 E0= -.54887522E+03  d E =-.461535E-52
  in kB      -1.89186    -4.29735    -3.77066     4.87045     0.24850     0.57440
  largest force 24.7 meV/Å
point 5
DAV:  14    -0.548875222591E+03   -0.38330E-07   -0.25631E-07  2384   0.701E-03
   1 F= -.54887522E+03 E0= -.54887522E+03  d E =-.294915E-48
  in kB      -1.78182    -4.09395    -3.95186     4.67132     0.26158     0.57051
  largest force 14.2 meV/Å
point 6
DAV:  14    -0.548875252993E+03   -0.24229E-07   -0.17305E-07  2208   0.645E-03
   1 F= -.54887525E+03 E0= -.54887525E+03  d E =-.572262E-46
  in kB      -1.77779    -4.07446    -3.94567     4.64938     0.28569     0.53460
  largest force 5.6 meV/Å
point 7
DAV:  14    -0.548875248248E+03   -0.38704E-07   -0.49435E-07  2160   0.950E-03
   1 F= -.54887525E+03 E0= -.54887525E+03  d E =-.274383E-44
  in kB      -1.81073    -4.12207    -3.92488     4.67680     0.28447     0.55159
  largest force 2.5 meV/Å
point 8
DAV:  14    -0.548875143338E+03   -0.23625E-07   -0.26197E-07  2224   0.806E-03
   1 F= -.54887514E+03 E0= -.54887514E+03  d E =-.399209E-42
  in kB      -1.88049    -4.25122    -3.92355     4.65918     0.33748     0.56451
  largest force 9.7 meV/Å
point 9
DAV:  14    -0.548875239613E+03   -0.25837E-07   -0.22272E-07  2160   0.747E-03
   1 F= -.54887524E+03 E0= -.54887524E+03  d E =-.643993E-40
  in kB      -1.80959    -4.14770    -3.94142     4.65509     0.29349     0.54776
  largest force 4.4 meV/Å
point 10
DAV:  14    -0.548875239754E+03   -0.57371E-08   -0.59187E-08  2160   0.401E-03
   1 F= -.54887524E+03 E0= -.54887524E+03  d E =-.466906E-37
  in kB      -1.80947    -4.14404    -3.93745     4.65584     0.29334     0.54780
  largest force 2.7 meV/Å
```

The last point's cell, positions and forces are:

```
  volume of cell :      513.97
      direct lattice vectors                 reciprocal lattice vectors
     7.418050400 -0.057904200  0.000363200     0.135002376  0.025175218  0.009150264
    -1.367437600  7.332508500  0.001074000     0.001063564  0.136569899  0.050665471
     0.013293100 -3.510519600  9.462404200    -0.000005303 -0.000016467  0.105675285

 POSITION                                       TOTAL-FORCE (eV/Angst)
 -----------------------------------------------------------------------------------
      2.53246      6.17000      1.77992        -0.000621      0.000697      0.000006
      3.21488      3.34585      3.60918         0.000205     -0.000163     -0.000096
      5.32854     -1.39818      4.19060         0.000715      0.000120     -0.000461
      4.39185      3.88025      1.44662         0.001486      0.001030      0.000565
      2.77794      0.21349      4.01568        -0.000707     -0.000437      0.000423
      1.72106      1.24654      6.20754        -0.000332     -0.001213      0.000324
      7.31480     -3.12435      8.97316        -0.000012     -0.000236      0.000226
      0.91896     -1.28587      5.54946        -0.000906     -0.000384      0.000068
      2.37669      0.75357      8.68703         0.000700     -0.000613     -0.000545
      4.83158     -1.91591      9.33306         0.000258      0.001803      0.000232
      2.05641      4.53369      5.59612         0.000079      0.000262      0.000020
      0.66594      5.08065      3.31534        -0.000575     -0.000122      0.000160
      4.09831     -0.14368      6.69264         0.000763     -0.000285      0.000166
      2.58299      3.24492      7.87850         0.000789     -0.000191     -0.000023
      2.52383      1.22035      1.41116        -0.001630     -0.000065     -0.000024
      0.56456      0.01530      3.08918        -0.000521     -0.000426      0.000021
      0.77890      2.52664      4.07982        -0.000276      0.000261      0.000458
     -0.49251      2.85286      1.30184         0.001119      0.000887      0.000181
      5.81798      3.88744      4.10164        -0.000079     -0.000207      0.000018
      4.51882      4.81272      6.61976         0.000336      0.000249     -0.000452
      4.89372      1.80149      8.52973         0.001005     -0.000771     -0.000474
      4.19511      2.26838      5.76559        -0.000189     -0.000306     -0.000610
     -0.28157     -0.50745      7.95823         0.000592     -0.000337     -0.000694
     -0.00567      5.98092      0.94098        -0.001363      0.000284      0.000566
      6.58860      0.77784      5.37784        -0.000256     -0.000856      0.000345
      5.17859      1.19722      2.82447         0.000284      0.001154     -0.000126
     -0.42231      3.72662      6.40479         0.000274     -0.000289     -0.000113
      2.12566     -1.85610      8.02730         0.000137     -0.000128     -0.000319
     -0.03405      1.90144      7.99188        -0.000651     -0.000274     -0.000355
      1.81336      3.61152      1.56725        -0.001121      0.000340      0.000109
      4.96661      6.31281      1.52455         0.000697     -0.000669      0.000490
      0.44361      4.08487      4.76112        -0.000017     -0.000286     -0.000217
      0.85779      0.38385      4.90090         0.001282      0.000780      0.000082
      3.42283      1.65777      7.60540        -0.000289     -0.002287      0.000353
      5.26878      2.37581      1.42459        -0.002673     -0.000341     -0.000098
      2.35604     -0.37417      2.07781         0.000339      0.001605     -0.000486
      4.19368      4.18552      4.73899         0.000266      0.000270      0.000376
      0.36115     -2.08487      7.63349         0.000435      0.000053      0.000146
      4.05004     -2.05078      7.44028         0.000299      0.001409     -0.000691
      4.62890      0.50009      4.77225         0.000159     -0.000317      0.000451
 -----------------------------------------------------------------------------------
    total drift:                                0.002690     -0.000303     -0.001919
```

### From the stresses to their changes

With a finite basis, VASP's normal stresses carry an offset, which its energies don't, and which falls as one over the volume. It can be read from any strain that changes the volume, provided that both its cells settled and stayed in the same state. Between the two signs, Simpson's rule gives the work per volume as (σ₊ + 4σ₀ + σ₋)·ε/3, and the excess of that over the rise in energy per volume, divided by the change in relative volume, is the offset.

| strain | work (MPa) | rise in energy (MPa) | change in relative volume | offset (GPa) |
| --- | --- | --- | --- | --- |
| 1 | 5.53 | -1.71 | 0.020 | 0.362 |
| 2 | 5.66 | -1.60 | 0.020 | 0.363 |
| 3 | 6.19 | -1.03 | 0.020 | 0.361 |

Their median, 0.362 GPa, times the unstrained volume over the cell's own, is taken off every normal stress from here on. The values span 0.002 GPa. That leaves the unstrained cell with a stress of -0.037 -0.036 -0.031 -0.002 -0.003 -0.011 GPa.

Strain 1. Less the offset, the relaxed stress is 1.936 0.421 0.643 0.006 0.014 0.075 GPa, and the opposite strain's -2.301 -0.546 -0.758 0.012 -0.019 -0.117. Half their difference is 2.118 0.484 0.701 -0.003 0.016 0.096 GPa. From the first points, with the atoms clamped, it is 4.269 0.918 1.159 0.227 0.059 0.048 GPa. The atoms relaxed away from where the strain put them. Taking half the difference between the two signs, the root mean square and the largest shift of each element are, in mÅ: O 14.3 and 28.2; Sr 16.0 and 19.2; Mo 12.3 and 17.0; Sn 7.4 and 7.7.

Strain 2. Less the offset, the relaxed stress is 0.424 1.642 0.609 0.027 0.004 -0.055 GPa, and the opposite strain's -0.533 -1.972 -0.710 -0.046 -0.018 0.066. Half their difference is 0.479 1.807 0.659 0.036 0.011 -0.060 GPa. From the first points, with the atoms clamped, it is 0.913 4.170 1.262 -0.139 -0.132 -0.322 GPa. The atoms relaxed away from where the strain put them. Taking half the difference between the two signs, the root mean square and the largest shift of each element are, in mÅ: O 15.8 and 31.0; Sr 21.7 and 30.7; Mo 16.0 and 23.8; Sn 9.6 and 11.2.

Strain 3. Less the offset, the relaxed stress is 0.630 0.594 1.545 -0.058 -0.023 -0.053 GPa, and the opposite strain's -0.767 -0.726 -1.739 0.071 0.014 0.021. Half their difference is 0.699 0.660 1.642 -0.065 -0.019 -0.037 GPa. From the first points, with the atoms clamped, it is 1.157 1.263 3.585 0.031 0.041 0.205 GPa. The atoms relaxed away from where the strain put them. Taking half the difference between the two signs, the root mean square and the largest shift of each element are, in mÅ: O 16.6 and 27.9; Sr 13.9 and 19.5; Mo 14.3 and 21.2; Sn 12.3 and 13.5.

Strain 4. Less the offset, the relaxed stress is -0.039 0.023 -0.128 0.373 -0.100 0.014 GPa, and the opposite strain's -0.030 -0.089 0.063 -0.377 0.092 -0.038. Half their difference is -0.004 0.056 -0.096 0.375 -0.096 0.026 GPa. From the first points, with the atoms clamped, it is 0.338 -0.210 0.046 1.753 0.363 -0.078 GPa. The atoms relaxed away from where the strain put them. Taking half the difference between the two signs, the root mean square and the largest shift of each element are, in mÅ: O 24.5 and 51.9; Sr 29.2 and 35.9; Mo 18.0 and 24.8; Sn 16.0 and 21.9.

Strain 5. Less the offset, the relaxed stress is -0.012 -0.027 -0.073 -0.094 0.516 0.040 GPa, and the opposite strain's -0.063 -0.061 -0.021 0.094 -0.505 -0.060. Half their difference is 0.025 0.017 -0.026 -0.094 0.510 0.050 GPa. From the first points, with the atoms clamped, it is 0.091 -0.196 0.064 0.363 1.615 0.262 GPa. The atoms relaxed away from where the strain put them. Taking half the difference between the two signs, the root mean square and the largest shift of each element are, in mÅ: O 19.6 and 36.4; Sr 24.6 and 33.7; Mo 13.6 and 21.7; Sn 13.1 and 17.1.

Strain 6. Less the offset, the relaxed stress is 0.099 -0.130 -0.079 0.019 0.045 0.458 GPa, and the opposite strain's -0.181 0.052 0.032 -0.029 -0.055 -0.466. Half their difference is 0.140 -0.091 -0.055 0.024 0.050 0.462 GPa. From the first points, with the atoms clamped, it is 0.075 -0.479 0.310 -0.078 0.262 1.297 GPa. The atoms relaxed away from where the strain put them. Taking half the difference between the two signs, the root mean square and the largest shift of each element are, in mÅ: O 20.1 and 35.8; Sr 10.2 and 13.2; Mo 10.3 and 16.2; Sn 6.1 and 7.5.

### Checks

The energies give a second estimate of each strain's stiffness, ε·Cε/|ε|², which owes nothing to the stresses. It can be much noisier, since the number of plane waves changes in steps with the cell, and so is only a check against gross errors. The sag is the work done on a cell, by the trapezoid rule, less its rise in energy, as a mean over the two signs. It is near zero if the response is linear, and large if the atoms or electrons fell into another state.

| strain | stiffness from the stresses (GPa) | from the energies (GPa) | mean sag (meV/atom) | largest shift of an atom (mÅ) | largest stress that the fit misses (GPa) |
| --- | --- | --- | --- | --- | --- |
| 1 | 211.8 | 211.4 | 0.002 | 32.5 | 0.002 |
| 2 | 180.7 | 184.7 | -0.016 | 32.2 | 0.002 |
| 3 | 164.2 | 164.6 | -0.002 | 29.6 | 0.001 |
| 4 | 25.0 | 25.4 | -0.004 | 52.7 | 0.001 |
| 5 | 34.0 | 33.5 | 0.005 | 37.5 | 0.001 |
| 6 | 30.8 | 30.6 | 0.002 | 36.5 | 0.001 |

To test the k-mesh, strain 1's relaxed cells were calculated again on a 3×4×3 mesh, without relaxing further. Less the offset, the stress came out, in GPa, as:

```
strain 1          1.9378 0.4232 0.6447 0.0062 0.0140 0.0746
strain 1 reversed -2.2990 -0.5441 -0.7574 0.0119 -0.0192 -0.1166
```

Divided by the strain's smallest component, 1%, the change in half their difference moves a constant by at most 0.04 GPa.

To test the strain's size, strain 6 was repeated at half of it.

For ε₆ = 0.75%, the points were:

```
point 1
DAV:  10    -0.548879372320E+03    0.25590E-06   -0.32574E-06  3296   0.209E-02
   1 F= -.54887937E+03 E0= -.54887937E+03  d E =-.473609E-13
  in kB      -3.59907    -0.83798    -4.84501    -6.38018     0.43180    -1.29067
  largest force 266.2 meV/Å
point 2
DAV:   9    -0.548884004703E+03   -0.63863E-06   -0.48033E-06  3312   0.195E-02
   1 F= -.54888400E+03 E0= -.54888400E+03  d E =-.179141E-39
  in kB      -3.92101    -3.02796    -2.76959    -1.59648    -0.13296     0.03240
  largest force 52.6 meV/Å
point 3
DAV:   9    -0.548883977162E+03   -0.10018E-05   -0.61614E-06  3536   0.181E-02
   1 F= -.54888398E+03 E0= -.54888398E+03  d E =-.444715E-25
  in kB      -3.95600    -3.10881    -2.85455    -2.11179    -0.07280    -0.19138
  largest force 31.7 meV/Å
point 4
DAV:   8    -0.548884359521E+03   -0.12742E-05   -0.16935E-05  5640   0.274E-02
   1 F= -.54888436E+03 E0= -.54888436E+03  d E =-.317998E-23
  in kB      -3.90661    -2.69846    -3.18476    -2.40826    -0.07773    -0.23933
  largest force 18.1 meV/Å
point 5
DAV:  14    -0.548884357285E+03   -0.24600E-07   -0.21125E-07  2376   0.725E-03
   1 F= -.54888436E+03 E0= -.54888436E+03  d E =-.992322E-23
  in kB      -3.95561    -2.78455    -3.04349    -2.26010    -0.07488    -0.22183
  largest force 10.5 meV/Å
point 6
DAV:  14    -0.548884374121E+03   -0.29631E-07   -0.26114E-07  2160   0.709E-03
   1 F= -.54888437E+03 E0= -.54888437E+03  d E =-.195366E-22
  in kB      -3.94550    -2.79763    -3.04714    -2.24321    -0.08929    -0.21411
  largest force 3.1 meV/Å
point 7
DAV:  14    -0.548884378326E+03   -0.36751E-07   -0.42158E-07  2160   0.900E-03
   1 F= -.54888438E+03 E0= -.54888438E+03  d E =-.263609E-22
  in kB      -3.92739    -2.77143    -3.05969    -2.23501    -0.10792    -0.21746
  largest force 4.0 meV/Å
point 8
DAV:  14    -0.548870057877E+03   -0.25688E-07   -0.73599E-07  2856   0.143E-02
   1 F= -.54887006E+03 E0= -.54887006E+03  d E =-.134580E-21
  in kB      -4.92049    -2.28183    -4.07095    -1.54875    -1.16670    -0.45942
  largest force 89.0 meV/Å
point 9
DAV:  14    -0.548884367196E+03   -0.12733E-08   -0.59137E-07  2808   0.139E-02
   1 F= -.54888437E+03 E0= -.54888437E+03  d E =-.293249E-22
  in kB      -3.93833    -2.71306    -3.05813    -2.19323    -0.14909    -0.20519
  largest force 3.9 meV/Å
point 10
DAV:  14    -0.548884367446E+03   -0.89458E-08   -0.87921E-08  2160   0.510E-03
   1 F= -.54888437E+03 E0= -.54888437E+03  d E =-.325957E-22
  in kB      -3.92830    -2.70661    -3.04564    -2.19254    -0.14874    -0.20734
  largest force 3.9 meV/Å
```

For ε₆ = −0.75%, the points were:

```
point 1
DAV:  10    -0.548878650929E+03    0.27191E-06   -0.44205E-06  3424   0.217E-02
   1 F= -.54887865E+03 E0= -.54887865E+03  d E =-.309993E-27
  in kB      -2.89398    -5.68006    -1.79008     6.58373    -0.35138     1.32798
  largest force 270.8 meV/Å
point 2
DAV:   9    -0.548883406066E+03   -0.11480E-05   -0.63550E-06  3488   0.193E-02
   1 F= -.54888341E+03 E0= -.54888341E+03  d E =-.502679E-60
  in kB      -2.60148    -3.48780    -3.89376     1.80021     0.19390     0.07470
  largest force 55.9 meV/Å
point 3
DAV:   9    -0.548883531992E+03   -0.39541E-07   -0.23307E-06  3104   0.196E-02
   1 F= -.54888353E+03 E0= -.54888353E+03  d E =-.572664E-49
  in kB      -2.44114    -3.44593    -3.63169     2.40700     0.12749     0.29979
  largest force 15.8 meV/Å
point 4
DAV:   8    -0.548883657875E+03   -0.89999E-06   -0.61994E-06  3712   0.227E-02
   1 F= -.54888366E+03 E0= -.54888366E+03  d E =-.167916E-38
  in kB      -2.58390    -3.78642    -3.50222     2.54593     0.11556     0.30474
  largest force 20.1 meV/Å
point 5
DAV:  14    -0.548883663924E+03   -0.30588E-07   -0.29925E-07  2344   0.804E-03
   1 F= -.54888366E+03 E0= -.54888366E+03  d E =-.974038E-28
  in kB      -2.54055    -3.66355    -3.60927     2.41437     0.11509     0.28573
  largest force 11.6 meV/Å
point 6
DAV:  14    -0.548883675042E+03   -0.29246E-07   -0.21409E-07  2184   0.639E-03
   1 F= -.54888368E+03 E0= -.54888368E+03  d E =-.285346E-24
  in kB      -2.52158    -3.64108    -3.57562     2.42626     0.12998     0.28623
  largest force 5.1 meV/Å
point 7
DAV:  14    -0.548883676448E+03   -0.48083E-07   -0.40793E-07  2160   0.832E-03
   1 F= -.54888368E+03 E0= -.54888368E+03  d E =-.537616E-23
  in kB      -2.54658    -3.67661    -3.57793     2.41073     0.14493     0.28647
  largest force 3.5 meV/Å
point 8
DAV:  14    -0.548883644666E+03   -0.13937E-07   -0.19992E-07  2160   0.665E-03
   1 F= -.54888364E+03 E0= -.54888364E+03  d E =-.176384E-22
  in kB      -2.50195    -3.75379    -3.61282     2.33512     0.20813     0.29606
  largest force 5.3 meV/Å
point 9
DAV:  14    -0.548883674210E+03   -0.21762E-07   -0.24812E-07  2160   0.733E-03
   1 F= -.54888367E+03 E0= -.54888367E+03  d E =-.304381E-22
  in kB      -2.51131    -3.69155    -3.58943     2.38781     0.15445     0.28272
  largest force 3.6 meV/Å
point 10
DAV:  14    -0.548883674353E+03   -0.38817E-08   -0.52840E-08  2148   0.387E-03
   1 F= -.54888367E+03 E0= -.54888367E+03  d E =-.407399E-22
  in kB      -2.52334    -3.69739    -3.59617     2.38750     0.15323     0.28290
  largest force 2.4 meV/Å
```

Less the offset, the relaxed stress is 0.031 -0.091 -0.057 0.015 0.021 0.219 GPa, and the opposite strain's -0.110 0.008 -0.002 -0.015 -0.028 -0.239. Half their difference is 0.070 -0.050 -0.028 0.015 0.025 0.229 GPa. Doubled, that is 0.140 -0.099 -0.055 0.030 0.049 0.458 GPa, against the whole strain's 0.140 -0.091 -0.055 0.024 0.050 0.462. The difference has a part of 0.0023 GPa that is common to the three normal stresses, and at most 0.0060 GPa besides. The first is read as noise in the pressure, which any strain would have, and over a normal strain of 1% it is 0.23 GPa in a constant. The second holds noise as well as any curvature, and over the whole strain's smallest component, 1.5%, it is 0.40 GPa.

### The tensor

A least-squares fit of a tensor with the crystal's symmetry to all these stresses has 15 to spare. It leaves at most 0.24 GPa unexplained in a constant, and a standard deviation of 0.12 GPa. With the atoms relaxed it is, in GPa:

```
   211.8     48.1     70.0     -0.3      1.7      9.4
    48.1    180.7     66.0      3.7      1.1     -6.1
    70.0     66.0    164.2     -6.4     -1.8     -3.7
    -0.3      3.7     -6.4     25.0     -6.3      1.7
     1.7      1.1     -1.8     -6.3     34.0      3.3
     9.4     -6.1     -3.7      1.7      3.3     30.8
```

With the atoms clamped it is:

```
   426.9     91.5    115.8     22.6      6.0      5.0
    91.5    417.0    126.3    -13.9    -13.1    -32.0
   115.8    126.3    358.5      3.1      4.2     20.6
    22.6    -13.9      3.1    116.9     24.2     -5.2
     6.0    -13.1      4.2     24.2    107.7     17.4
     5.0    -32.0     20.6     -5.2     17.4     86.5
```

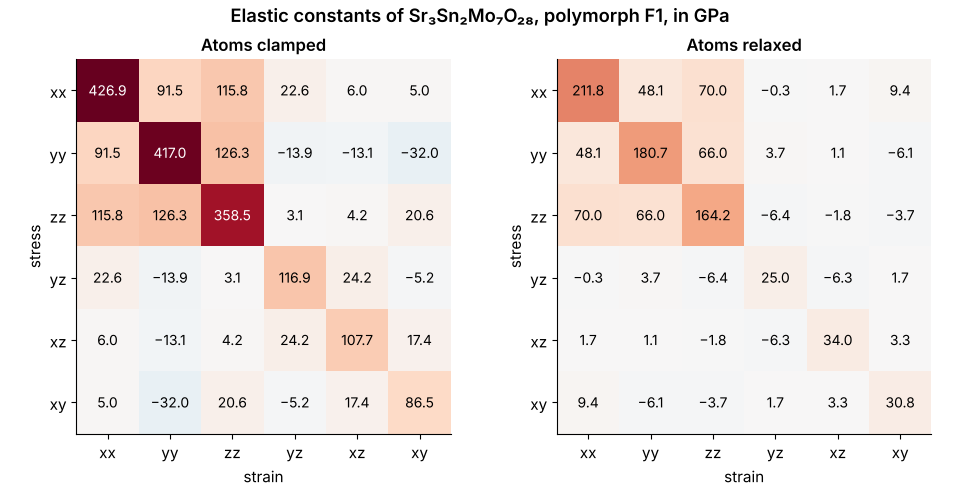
The elastic constants of polymorph F1 in GPa, with the atoms carried along by the strain (left) and after they relax (right). The atoms' own relaxation lowers the six diagonal constants by 50 to 79%.

The error bar of a constant is taken as the root of the summed squares of the fit's scatter, the change with the mesh and the change with the size of the strain, which is √(0.12² + 0.04² + 0.40²) = 0.42 GPa. A constant with an index of 1, 2 or 3 also has the noise in the pressure, which makes √(0.42² + 0.23²) = 0.48 GPa. It covers those alone, as far as the runs here test them. It leaves out the cutoff, the Fourier grids, the limit on forces, the stress left in the unstrained cell, the functional's error and the effect of temperature.

A crystal is mechanically stable if every strain costs energy, which needs all six eigenvalues to be positive in Kelvin's form, where each shear's row and column is multiplied by √2. They are 39.9, 58.7, 75.5, 101.8, 150.7 and 309.8 GPa. It is mechanically stable, since the tensor's least eigenvalue is 39.9 GPa, for a strain in the proportions ε₂ = −0.09, ε₃ = 0.1, ε₄ = 1, ε₅ = 0.55, ε₆ = −0.34. This tests uniform strains only. The atoms relax within each strained cell's own size and symmetry, so an unstable vibration need not show.

### A polycrystal's moduli

The compliance is the tensor's inverse. In 1/TPa it is:

```
    5.72    -0.79    -2.18    -0.28    -0.21    -2.12
   -0.79     6.72    -2.41    -1.93    -0.81     1.47
   -2.18    -2.41     8.12     2.61     1.01     0.91
   -0.28    -1.93     2.61    43.37     8.61    -3.27
   -0.21    -0.81     1.01     8.61    31.45    -3.84
   -2.12     1.47     0.91    -3.27    -3.84    34.13
```

Voigt's bound gives every grain the same strain. With A = C₁₁ + C₂₂ + C₃₃ = 556.7, B = C₁₂ + C₁₃ + C₂₃ = 184.0 and D = C₄₄ + C₅₅ + C₆₆ = 89.8 GPa, the bulk modulus is (A + 2B)/9 = 102.8 GPa and the shear modulus (A − B + 3D)/15 = 42.8 GPa. Reuss's bound gives every grain the same stress. The same sums of the compliance are A′ = 20.56, B′ = -5.38 and D′ = 108.95 per TPa, so the bulk modulus is 1/(A′ + 2B′) = 102.1 GPa and the shear modulus 15/(4A′ − 4B′ + 3D′) = 34.8 GPa.

Hill's means of the two bounds are K = 102.4 GPa and G = 38.8 GPa. Young's modulus is then 9KG/(3K + G) = 103.4 GPa, and Poisson's ratio (3K − 2G)/(6K + 2G) = 0.332. The universal index of anisotropy comes from the ratios of the bounds, as 5 × 42.804/34.833 + 102.756/102.141 − 6 = 1.15, where an isotropic solid has 0.

Pugh's ratio K/G is 2.64. The larger it is, the more easily the crystal shears for its resistance to compression.

### How it depends on direction

Written with four indices, C_ijkl is the entry of Voigt's matrix, and S_ijkl is that of the compliance above, halved for each of its two pairs of indices that is a shear. Along a unit vector n, Young's modulus is 1/(S_ijkl n_i n_j n_k n_l), and the linear compressibility, by which a pressure shortens that direction, is S_ijkk n_i n_j. The shear modulus and Poisson's ratio also depend on a second direction at right angles, so the table has their ranges. The squares of the three sound speeds are the eigenvalues of C_ijkl n_j n_l over the density. The directions are those of the conventional cell.

| direction | Young's modulus (GPa) | linear compressibility (1/TPa) | shear modulus (GPa) | Poisson's ratio | sound speeds (km/s) |
| --- | --- | --- | --- | --- | --- |
| [1 0 0] | 174.9 | 2.75 | 27.1 to 34.8 | 0.14 to 0.38 | 2.33, 2.62, 6.37 |
| [0 1 0] | 146.5 | 3.45 | 24.3 to 30.4 | 0.12 to 0.38 | 2.26, 2.44, 5.88 |
| [0 0 1] | 109.5 | 3.40 | 22.5 to 36.2 | 0.19 to 0.44 | 2.18, 2.69, 5.56 |
| [1 1 0] | 89.5 | 3.33 | 21.3 to 74.7 | 0.17 to 0.53 | 2.06, 3.78, 5.41 |
| [1 −1 0] | 85.9 | 2.94 | 35.8 to 74.9 | 0.22 to 0.53 | 2.64, 3.78, 5.39 |
| [1 0 1] | 99.5 | 3.12 | 27.9 to 46.5 | 0.17 to 0.52 | 2.48, 3.25, 5.49 |
| [1 0 −1] | 77.4 | 3.22 | 28.0 to 55.5 | 0.24 to 0.52 | 2.42, 3.35, 5.37 |
| [0 1 1] | 88.5 | 3.64 | 28.6 to 41.0 | 0.14 to 0.53 | 2.49, 2.88, 5.36 |
| [0 1 −1] | 81.3 | 3.30 | 25.9 to 52.5 | 0.06 to 0.67 | 2.27, 3.21, 5.36 |
| [1 1 1] | 72.4 | 3.46 | 36.2 to 52.9 | 0.18 to 0.57 | 2.74, 3.28, 5.24 |
| [1 1 −1] | 59.3 | 3.31 | 43.5 to 51.4 | 0.28 to 0.52 | 3.01, 3.29, 5.00 |
| [1 −1 1] | 88.6 | 3.08 | 33.3 to 46.0 | 0.24 to 0.48 | 2.83, 3.25, 5.33 |
| [1 −1 −1] | 103.8 | 3.24 | 27.6 to 45.1 | 0.29 to 0.37 | 2.60, 3.19, 5.50 |

Over all directions, given as Cartesian unit vectors, Young's modulus runs from 58.5 GPa along (0.48, 0.66, -0.58) to 182.3 GPa along (0.99, 0.10, 0.04), and the linear compressibility runs from 2.72 per TPa along (0.98, -0.17, 0.05) to 3.73 per TPa along (0.09, 0.71, 0.70). The shear modulus runs from 20.2 to 74.9 GPa, and Poisson's ratio from 0.00 to 0.68.

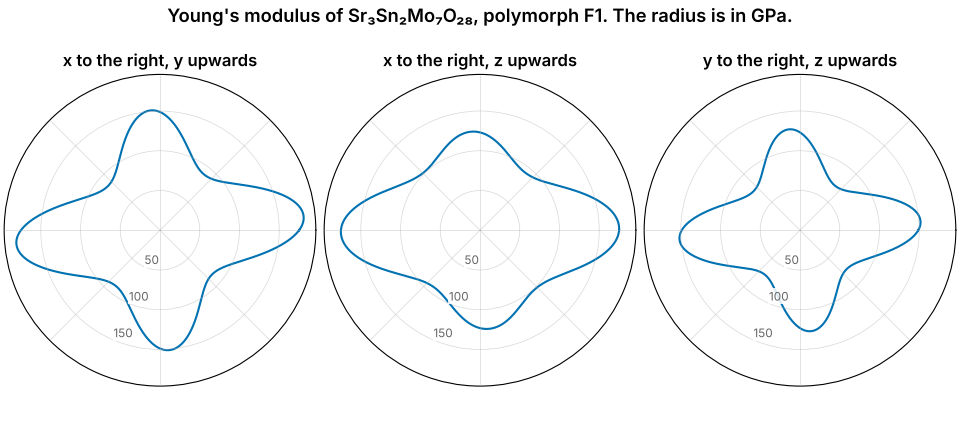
Young's modulus of polymorph F1 along each direction in the three Cartesian planes. An isotropic solid would give three equal circles. Over all directions, in these planes or not, it runs from 58.5 to 182.3 GPa.

### Sound and the Debye temperature

With the standard atomic masses, the cell's 1619.90 u in 514.00 Å³ make a density ρ of 5.233 g/cm³. In a polycrystal the longitudinal speed is √((K + 4G/3)/ρ) = 5.428 km/s and the transverse √(G/ρ) = 2.724 km/s. With these as v_l and v_t, Debye's mean speed is v = [(2/v_t³ + 1/v_l³)/3]^(−1/3) = 3.055 km/s. Averaging the single crystal's own 1/v³ over directions gives 3.000 km/s instead. With 40 atoms in the cell, Debye's wave number is k_D = (6π² N/V)^(1/3) = 1.6641 per Å, and the Debye temperature is ħ k_D v/k_B = 388 K. It governs the lattice's heat capacity at low temperatures, and ignores the optical branches.

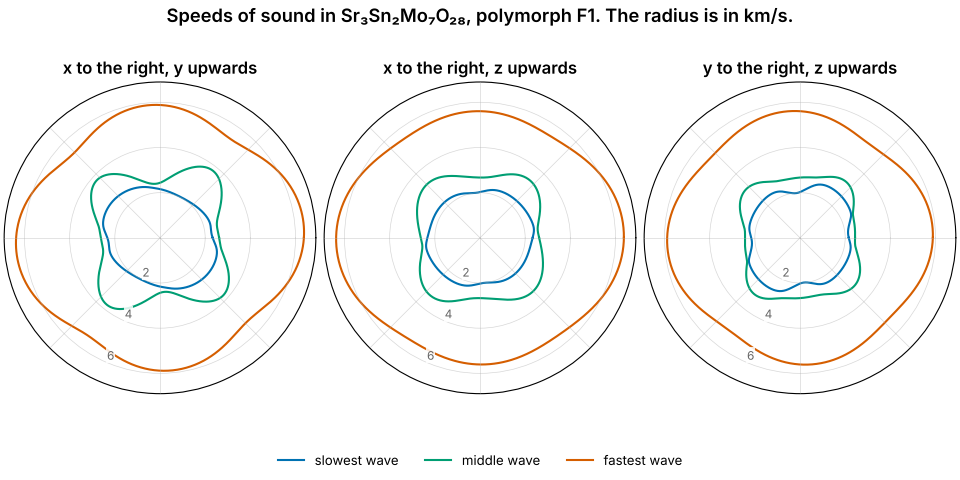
The phase speeds of the three sound waves of polymorph F1 along each direction in the three Cartesian planes. In these planes the slowest falls to 1.99 km/s, and the fastest reaches 6.39 km/s.

For error bars, the working above was repeated on 1,000 tensors. In each, every independent constant was shifted by a Gaussian draw with a standard deviation of 0.42 GPa. The noise in the pressure, 0.23 GPa, was drawn once for all the constants whose indices are both at most 3, and separately for each that has one such index. Half the range that holds the middle 68% of the results gives K = 102.4 ± 0.3 GPa, G = 38.8 ± 0.2 GPa, a Young's modulus of 103.4 ± 0.5 GPa, a Poisson's ratio of 0.332 ± 0.001, a longitudinal speed of 5.43 ± 0.01 km/s, a transverse speed of 2.72 ± 0.01 km/s and a Debye temperature of 388 ± 1 K. These leave out the uncertainty of Hill's mean itself, which the bounds put within ±0.3 GPa for K and ±4.0 GPa for G.

### Films

A film that is held to a substrate has an equal strain e in its plane and no stress on its faces. Its energy per volume is M e², where M is the plane's biaxial modulus, and its strain along the normal is proportional to e. The tensor gives these for the low-index planes:

| plane | biaxial modulus (GPa) | normal strain over e | energy at a misfit of 2% (meV/atom) |
| --- | --- | --- | --- |
| (1 0 0) | 206.6 | -0.56 | 6.6 |
| (0 1 0) | 193.8 | -0.83 | 6.2 |
| (0 0 1) | 185.9 | -0.85 | 6.0 |
| (1 1 0) | 148.1 | -1.05 | 4.8 |
| (1 0 1) | 151.7 | -0.98 | 4.9 |
| (1 0 −1) | 152.3 | -0.97 | 4.9 |
| (1 −1 0) | 137.0 | -1.07 | 4.4 |
| (0 1 1) | 145.8 | -1.14 | 4.7 |
| (0 1 −1) | 169.9 | -0.96 | 5.5 |
| (1 1 1) | 120.6 | -1.25 | 3.9 |
| (1 1 −1) | 120.2 | -1.21 | 3.9 |
| (1 −1 1) | 128.1 | -1.12 | 4.1 |
| (1 −1 −1) | 147.2 | -1.05 | 4.7 |

### How far to trust it

These are the constants of a perfect crystal at 0 K without vibrations. Warming usually softens a crystal, and pores soften a polycrystal much more. No error bar here covers the functional's own error. The cell has no centre of inversion, so a strain may polarise it. These constants are at zero electric field, and the sound speeds leave out the stiffening that such a polarisation would bring.

## Ideal strength of Sr3Sn2Mo7O28, polymorph F1

The ideal strength is the highest stress that a perfect crystal bears before it gives way. A real one fails at its flaws far sooner, but the ideal strength sets the limit, and shows which bonds go first and whether shear or tension is the easier way to fail.

This polymorph has several orderings, and the values are for one of them: F1-1, 40 atoms in P1, standing for 83% of the weight at 300 K.

The settings and the unstrained structure are those of the elastic constants: VASP with plane waves up to 600 eV and r²SCAN+rVV10, in a cell of 40 atoms with a 3×3×2 k-mesh. There is no spin polarisation or spin–orbit coupling. A load is applied in steps, each to the last one's relaxed cell. One strain is imposed, and the other five and the atoms relax until those stresses match the unstrained cell's, to forces under 10 meV/Å, or 20 after eight points. A relaxation starts from a guess in the open learned potential PET-OMat, where that stays near the start. That guess could break a bond too soon, so where the stress falls by over 3% straight after its highest, the step is done again without it. A load ends once its stress has fallen by about 2% from its highest, or after twelve steps, or at a step that doesn't settle. So only the first peak is found, which may be a slip or a change of structure rather than a fracture. The first pull is across the most widely spaced planes. The shear slides the most widely spaced planes along their shortest repeat, in one sense only. The cell keeps whatever symmetry the load leaves it, so a weaker way of failing that breaks that symmetry, or needs a larger cell, would be missed. The numbers of k-points and of points in the Fourier grids stay as they were, so along a stretch the k-mesh gets finer and the grids coarser.

For each point the listings have VASP's last cycle, its energy in eV and its stress, and then the largest force. The stress is in kbar, in the order xx, yy, zz, xy, yz, zx, and is positive in compression. In the tables it is multiplied by −0.1 and resolved on the load. It is the true stress, and the strain is the engineering one. Normal stresses first have the finite basis's offset taken off, which is 0.362 GPa, with tension positive, times the unstrained volume over the cell's own. The unstrained cell keeps a stress of -0.037 -0.036 -0.031 -0.002 -0.003 -0.011 GPa, with tension positive and in the order xx, yy, zz, yz, xz, xy. Indices are the conventional cell's, and Cartesian directions refer to the frame that has x along a and y in the plane of a and b. The unstrained cell's last point was:

```
DAV:  14    -0.548886915138E+03   -0.24120E-08   -0.65641E-08  2160   0.412E-03
   1 F= -.54888692E+03 E0= -.54888692E+03  d E =-.433884E-22
  in kB      -3.24938    -3.26071    -3.31348     0.11390     0.02353     0.02668
```

Gaps are followed on the k-mesh alone, whose points are in the calculated cell's reciprocal vectors, so the true one may be smaller.

The levels, in eV, are:

```
on the mesh  k = 0.0000 0.0000 0.5000  highest filled 3.4179  lowest empty 6.2470
on the mesh  k = 0.3333 0.3333 0.5000  highest filled 3.2588  lowest empty 6.2278
```

The gap is 6.2278 − 3.4179 = 2.8099 eV.

### The pull across (0 0 1)

In Cartesian axes the pull is along (0.00, 0.00, 1.00). Each step adds a strain of 4% to the last cell. Step 2, where the stress falls, started without a guess.

Step 1:

```
point 1
DAV:  10    -0.548594919854E+03   -0.54064E-06   -0.78221E-06  3816   0.232E-02
   1 F= -.54859492E+03 E0= -.54859492E+03  d E =-.196734E-60
  in kB      -2.60828    -2.79617   -48.89077     0.46254    -0.15444     0.46118
  largest force 121.9 meV/Å
point 2
DAV:   9    -0.548601573514E+03    0.56694E-06   -0.13253E-05  5280   0.244E-02
   1 F= -.54860157E+03 E0= -.54860157E+03  d E =-.185656E-14
  in kB      -3.29541    -3.18151   -46.28037     0.21564     0.08943     0.02644
  largest force 26.3 meV/Å
point 3
DAV:   7    -0.548601795233E+03   -0.13364E-05   -0.32776E-06  3232   0.174E-02
   1 F= -.54860180E+03 E0= -.54860180E+03  d E =-.218906E-14
  in kB      -3.22566    -3.28811   -45.91959     0.12968     0.06813     0.01270
  largest force 8.0 meV/Å
```

The last point's cell, positions and forces are:

```
  volume of cell :      523.93
      direct lattice vectors                 reciprocal lattice vectors
     7.350843854  0.008335459  0.042380640     0.135966357  0.024161399  0.007813629
    -1.290161271  7.241507872  0.058048158    -0.000429970  0.137635362  0.047507347
     0.037938746 -3.386012551  9.810090609    -0.000584845 -0.000918794  0.101620992

 POSITION                                       TOTAL-FORCE (eV/Angst)
 -----------------------------------------------------------------------------------
      2.57162      6.15840      2.05618        -0.001161      0.001045     -0.002763
      3.29135      3.44423      3.78377         0.001898      0.000072      0.001518
      5.29461     -1.26161      4.42909        -0.000138      0.000377     -0.001372
      4.35700      3.89153      1.53617        -0.001990      0.003794      0.000651
      2.76913      0.34022      4.20860         0.000970     -0.000686      0.000261
      1.71254      1.26833      6.49716        -0.000686      0.000440     -0.001346
      7.26816     -2.99748      9.25959         0.000314      0.001643     -0.000140
      0.93940     -1.21411      5.76461        -0.000157      0.001834     -0.000763
      2.42694      0.79710      9.05789        -0.001829      0.000762      0.000576
      4.76663     -1.76300      9.66437        -0.001707     -0.000895     -0.001690
      2.14976      4.54974      5.88294        -0.000527      0.000036     -0.000783
      0.74441      5.08561      3.58501         0.000185     -0.000181      0.000659
      4.09243     -0.04506      6.93977         0.001331     -0.000648     -0.002988
      2.63242      3.25606      8.18657        -0.001208      0.002097      0.000231
      2.49859      1.28268      1.54848        -0.000822      0.000723      0.000445
      0.57939      0.04667      3.26743        -0.000810      0.000425      0.000960
      0.88601      2.54922      4.31221        -0.000071      0.002535      0.000781
     -0.47600      2.79788      1.25361         0.001980      0.001979      0.000663
      5.86322      3.94695      4.43075        -0.000700      0.000242     -0.001492
      4.58993      4.85814      6.93794        -0.000817      0.000100     -0.001000
      4.93516      1.82694      8.84629         0.001437      0.001118     -0.001304
      4.16806      2.35462      6.01520         0.001411      0.000784     -0.000953
     -0.26725     -0.42400      8.20026         0.000245      0.000482     -0.000822
      0.07839      5.93653      1.11946         0.000127      0.001155      0.000066
      6.54493      0.91498      5.53774        -0.000297      0.000430      0.000139
      5.14322      1.27980      2.88470        -0.000958     -0.004355      0.005179
     -0.30241      3.70900      6.69205         0.000009     -0.000219      0.000403
      2.12470     -1.77668      8.25732         0.000901     -0.000033      0.000948
      0.09351      1.98529      8.42552        -0.000819      0.000910      0.000029
      1.79269      3.65960      1.75268        -0.000638      0.000947      0.000309
      4.99737      6.29537      1.75300        -0.000442     -0.001849      0.000350
      0.53459      4.09020      5.03941         0.001973     -0.007696     -0.000571
      0.90245      0.45911      5.12787        -0.000165     -0.002613      0.004387
      3.47026      1.65109      7.93279         0.000016     -0.000872      0.003944
      5.21268      2.37655      1.42588        -0.001473      0.002207     -0.000613
      2.29767     -0.29890      2.24210         0.001412      0.002096     -0.004369
      4.21074      4.21273      5.00819         0.003200     -0.005201     -0.000871
      0.35326     -2.00949      7.87000        -0.001006      0.000310      0.001835
      4.05592     -1.96229      7.71557        -0.000185     -0.001297      0.000292
      4.60466      0.61830      4.97089         0.001194     -0.001998     -0.000785
 -----------------------------------------------------------------------------------
    total drift:                               -0.004368     -0.001549     -0.002824
```

The levels, in eV, are:

```
on the mesh  k = 0.0000 0.0000 0.5000  highest filled 3.2881  lowest empty 6.0444
```

The gap is 6.0444 − 3.2881 = 2.7563 eV.

Step 2:

```
point 1
DAV:  10    -0.547256212701E+03   -0.14871E-05   -0.49445E-06  3552   0.206E-02
   1 F= -.54725621E+03 E0= -.54725621E+03  d E =-.787266E-14
  in kB     -41.18674   -44.19096  -161.12616    -6.03790    -1.67538    -1.55674
  largest force 1705.8 meV/Å
point 2
DAV:  12    -0.547842444523E+03   -0.16053E-06   -0.42001E-06  3400   0.206E-02
   1 F= -.54784244E+03 E0= -.54784244E+03  d E =-.680382E-11
  in kB       0.51739     2.83363   -67.61333     2.92967    -1.39509     1.17332
  largest force 522.5 meV/Å
point 3
DAV:  12    -0.547927519058E+03   -0.10416E-05   -0.25489E-06  3376   0.152E-02
   1 F= -.54792752E+03 E0= -.54792752E+03  d E =-.362832E-11
  in kB      -2.96972    -2.54774   -63.37698     0.96394     0.02849    -0.22685
  largest force 226.8 meV/Å
point 4
DAV:  11    -0.547982920135E+03   -0.19715E-05   -0.17463E-05  5256   0.243E-02
   1 F= -.54798292E+03 E0= -.54798292E+03  d E =-.301818E-46
  in kB      -5.17653    -4.75926   -53.86298     0.60744    -0.46082    -1.00798
  largest force 207.0 meV/Å
point 5
DAV:  12    -0.548026510758E+03    0.16328E-06   -0.30504E-06  3216   0.226E-02
   1 F= -.54802651E+03 E0= -.54802651E+03  d E =-.821377E-36
  in kB      -5.99458    -5.52051   -44.01390    -0.66053    -1.02422    -1.47193
  largest force 366.9 meV/Å
point 6
DAV:  12    -0.548055806602E+03   -0.44183E-06   -0.22095E-06  3232   0.171E-02
   1 F= -.54805581E+03 E0= -.54805581E+03  d E =-.817970E-58
  in kB      -3.44711    -4.35501   -31.96611     0.49350    -0.41009    -0.77056
  largest force 247.8 meV/Å
point 7
DAV:  11    -0.548077446230E+03   -0.12761E-05   -0.14536E-05  5408   0.229E-02
   1 F= -.54807745E+03 E0= -.54807745E+03  d E =-.871474E-11
  in kB      -2.82089    -4.23533   -31.05504     1.02816    -0.15728     1.11201
  largest force 277.8 meV/Å
point 8
DAV:  10    -0.548073058922E+03   -0.16219E-05   -0.12542E-05  4840   0.211E-02
   1 F= -.54807306E+03 E0= -.54807306E+03  d E =-.690802E-53
  in kB      -1.43224    -3.00758   -34.85889    -0.37908     1.82599     0.14671
  largest force 485.4 meV/Å
point 9
DAV:  10    -0.548082834481E+03   -0.56364E-06   -0.56480E-06  3546   0.190E-02
   1 F= -.54808283E+03 E0= -.54808283E+03  d E =-.926829E-53
  in kB      -2.99716    -2.65776   -31.10284     0.21534    -0.77387    -0.24824
  largest force 132.3 meV/Å
point 10
DAV:   8    -0.548085448534E+03   -0.12748E-05   -0.18931E-05  5064   0.254E-02
   1 F= -.54808545E+03 E0= -.54808545E+03  d E =-.192493E-52
  in kB      -3.33100    -3.45119   -32.69354    -0.01114     0.25932     0.15391
  largest force 115.8 meV/Å
point 11
DAV:   9    -0.548088013974E+03    0.14669E-05   -0.62813E-06  3920   0.255E-02
   1 F= -.54808801E+03 E0= -.54808801E+03  d E =-.185824E-52
  in kB      -3.46667    -3.46759   -31.19649     0.01702     0.11289    -0.03169
  largest force 65.7 meV/Å
point 12
DAV:  10    -0.548089193107E+03   -0.70359E-06   -0.76968E-06  4290   0.208E-02
   1 F= -.54808919E+03 E0= -.54808919E+03  d E =-.114326E-53
  in kB      -3.17898    -2.99383   -29.29830     0.17096    -0.09722     0.04760
  largest force 125.7 meV/Å
point 13
DAV:   8    -0.548089646782E+03   -0.43591E-06   -0.30381E-06  3432   0.188E-02
   1 F= -.54808965E+03 E0= -.54808965E+03  d E =-.160373E-53
  in kB      -3.09765    -3.05165   -29.72795     0.14675     0.15238     0.00749
  largest force 48.9 meV/Å
point 14
DAV:   8    -0.548089749288E+03   -0.14395E-05   -0.39139E-06  3396   0.161E-02
   1 F= -.54808975E+03 E0= -.54808975E+03  d E =-.325995E-53
  in kB      -3.03762    -3.12049   -30.11521     0.10046     0.08730     0.04113
  largest force 16.3 meV/Å
```

The last point's cell, positions and forces are:

```
  volume of cell :      541.45
      direct lattice vectors                 reciprocal lattice vectors
     7.325310463  0.092337027  0.056270447     0.136171417  0.022662685  0.007277198
    -1.202795452  7.207407252  0.061447139    -0.002090078  0.138008395  0.045622259
     0.016031569 -3.371981231 10.201056106    -0.000738551 -0.000956319  0.097714113

 POSITION                                       TOTAL-FORCE (eV/Angst)
 -----------------------------------------------------------------------------------
      2.64903      6.14870      2.31728         0.002584      0.000710      0.002303
      3.37249      3.48180      3.97084        -0.000891     -0.003551     -0.002454
      5.30841     -1.23493      4.72298         0.000680     -0.001859     -0.001464
      4.37547      3.89610      1.58663        -0.006587      0.009042      0.004188
      2.83045      0.39183      4.47206         0.005301     -0.000322     -0.001338
      1.70281      1.23666      6.82613        -0.003439     -0.001942     -0.002546
      7.19329     -2.85050      9.53396        -0.001283     -0.000591      0.004032
      0.91956     -1.20260      5.95720        -0.001059     -0.000283     -0.000879
      2.38633      0.81270      9.48629        -0.000206     -0.000681      0.000762
      4.68599     -1.52392      9.80497         0.003854      0.003984      0.004744
      2.20411      4.56512      6.11880        -0.000817     -0.000985     -0.000821
      0.77245      5.04200      3.80167        -0.000894     -0.000719     -0.000137
      4.02977     -0.03817      7.30819         0.004036      0.001769     -0.010224
      2.54321      3.23931      8.50496         0.001771     -0.001427      0.000970
      2.53596      1.32728      1.73504         0.000522     -0.000016      0.001143
      0.66009      0.10482      3.52717        -0.000648      0.000539      0.007666
      0.98716      2.52871      4.59279        -0.000182     -0.000426      0.000344
     -0.34547      3.19497      0.82459         0.002783      0.003510     -0.003345
      5.91503      3.93833      4.68751        -0.003472     -0.001512      0.000128
      4.59611      4.82459      7.20132         0.000086     -0.002318     -0.001995
      4.87726      1.84801      9.13135         0.000863     -0.000291     -0.000238
      4.15041      2.37148      6.28724         0.000019      0.000208     -0.001610
     -0.34153     -0.40319      8.28575        -0.003726      0.006400     -0.002241
      0.14424      6.04332      1.30377        -0.001211      0.000102     -0.002731
      6.51053      1.02313      5.70268        -0.000996     -0.000528     -0.000855
      5.51447      1.36159      2.38041         0.001546     -0.002618     -0.003308
     -0.22840      3.68237      6.95439         0.000382     -0.001555      0.001875
      2.05554     -1.71424      8.48373        -0.005005     -0.002056      0.000020
      0.04112      1.95899      8.94808         0.002258     -0.000477      0.002509
      1.87160      3.68672      1.90184         0.000168      0.002307      0.002768
      5.08113      6.18558      2.32234        -0.000287      0.008565     -0.004953
      0.59325      4.07587      5.28348        -0.001378     -0.006965      0.002629
      0.92132      0.49305      5.39518        -0.000262     -0.002545     -0.004798
      3.37719      1.63194      8.31127         0.003544      0.003222     -0.001494
      5.40144      2.55347      1.10082         0.010869      0.008699     -0.003553
      2.30157     -0.23198      2.44337        -0.001211      0.003850      0.000872
      4.26105      4.12358      5.28505        -0.000429     -0.003223      0.006351
      0.29760     -2.00440      8.08979         0.003111     -0.010318      0.000756
      3.97800     -1.98709      7.98204        -0.004022     -0.001962     -0.007629
      4.56258      0.51535      5.44371        -0.006369     -0.003737      0.014555
 -----------------------------------------------------------------------------------
    total drift:                               -0.001573     -0.005141     -0.006760
```

The levels, in eV, are:

```
on the mesh  k = 0.0000 0.0000 0.0000  highest filled 2.9110  lowest empty 5.5902
on the mesh  k = 0.0000 0.0000 0.5000  highest filled 2.9075  lowest empty 5.5828
```

The gap is 5.5828 − 2.9110 = 2.6718 eV.

The table follows the longest of each kind of bond that the unstrained crystal has, which are the contacts within 1.2 times an atom's nearest distance and under 1 Å longer than the sum of the covalent radii, or else under 1.1 times that sum, counting only a cation's distances to anions. Together, the steps are:

| strain (%) | stress (GPa) | energy (meV/atom) | volume (Å³/atom) | space group | gap on the mesh (eV) | longest Mo–O (Å) | longest Sn–O (Å) | longest Sr–O (Å) |
| --- | --- | --- | --- | --- | --- | --- | --- | --- |
| 0.00 | -0.031 | 0.00 | 12.850 | P1 | 2.810 | 2.322 | 2.143 | 2.930 |
| 4.00 | 4.237 | 7.13 | 13.098 | P1 | 2.756 | 2.326 | 2.254 | 2.934 |
| 8.16 | 2.668 | 19.93 | 13.536 | P1 | 2.672 | 2.362 | 3.318 | 3.534 |

In the relaxed steps the other five stresses stay within 0.010 GPa of the unstrained cell's. The first step's rise in stress over its strain is 106.7 GPa, where the elastic tensor, calculated separately, gives 123.1 for a very small one. The work of a step is the mean of stress times volume at its two ends, times its logarithmic strain, summed over the components. Up to step 1 that comes to 6.8 meV per atom, against a rise in energy of 7.1.

The highest stress is 4.24 GPa, at step 1, so the peak lies at a strain between 0.0 and 8.2%. If the curve bends downwards, no step rises by more than the one before it, so the peak is at most 2 × 4.237 − (-0.031) = 8.50 GPa. The strength is then 4.24 to 8.50 GPa. At step 2 the bond that has stretched most in proportion, which need not be the longest, is Sn–O, from 2.14 Å at rest to 3.32.

### The shear on (0 0 1) along [1 0 0]

In Cartesian axes the plane's normal is (0.00, 0.00, 1.00), and the side that it faces slides along (1.00, 0.00, 0.00). Each step adds a strain of 5.3% to the last cell.

Step 1:

```
point 1
DAV:  10    -0.548740564618E+03    0.25739E-06   -0.47650E-06  3512   0.224E-02
   1 F= -.54874056E+03 E0= -.54874056E+03  d E =-.154311E-41
  in kB      -3.54911    -4.04438    -3.34643     0.14570     0.44914   -17.21609
  largest force 98.7 meV/Å
point 2
DAV:   9    -0.548742866286E+03    0.11647E-05   -0.90475E-06  4088   0.246E-02
   1 F= -.54874287E+03 E0= -.54874287E+03  d E =-.260192E-14
  in kB      -3.26926    -3.47703    -3.12532     0.04971     0.23172   -16.75351
  largest force 28.4 meV/Å
point 3
DAV:   8    -0.548743122125E+03   -0.14629E-05   -0.63284E-06  3704   0.219E-02
   1 F= -.54874312E+03 E0= -.54874312E+03  d E =-.279266E-15
  in kB      -3.13031    -3.03505    -3.26017     0.13775    -0.04113   -16.73485
  largest force 27.0 meV/Å
point 4
DAV:   8    -0.548743134018E+03   -0.26288E-06   -0.28502E-06  3296   0.204E-02
   1 F= -.54874313E+03 E0= -.54874313E+03  d E =-.584572E-48
  in kB      -3.20174    -3.34831    -3.24145     0.07998     0.06146   -16.73416
  largest force 16.7 meV/Å
point 5
DAV:   7    -0.548743199596E+03   -0.10227E-06   -0.54738E-06  3544   0.204E-02
   1 F= -.54874320E+03 E0= -.54874320E+03  d E =-.151060E-41
  in kB      -3.27173    -3.34691    -3.16740     0.07145    -0.01828   -16.72317
  largest force 24.1 meV/Å
point 6
DAV:   6    -0.548743214543E+03    0.54402E-07   -0.74556E-06  3960   0.216E-02
   1 F= -.54874321E+03 E0= -.54874321E+03  d E =-.178417E-38
  in kB      -3.24430    -3.24608    -3.28995     0.09211    -0.00207   -16.70475
  largest force 4.6 meV/Å
```

The last point's cell, positions and forces are:

```
  volume of cell :      514.03
      direct lattice vectors                 reciprocal lattice vectors
     7.406791476 -0.021776972  0.000321530     0.135083379  0.024566083  0.001736102
    -1.329798636  7.307623267  0.065672894     0.000399112  0.136473384  0.049254168
     0.500181774 -3.419733698  9.471340552    -0.000007353 -0.000947121  0.105240095

 POSITION                                       TOTAL-FORCE (eV/Angst)
 -----------------------------------------------------------------------------------
      2.70937      6.19775      1.82782         0.000789     -0.001412      0.000073
      3.49722      3.41474      3.66334         0.001007     -0.000264      0.001315
      5.56399     -1.31446      4.17990         0.000442      0.000022      0.000304
      4.52053      3.90888      1.47840         0.002015      0.002235     -0.000652
      3.01028      0.29124      4.02838        -0.000533      0.001048     -0.000315
      1.99876      1.29177      6.26597        -0.000433      0.000497      0.000355
      7.64256     -3.03293      9.00911        -0.000930     -0.000688     -0.000402
      1.21330     -1.25052      5.58292        -0.000229      0.000918     -0.000770
      2.78278      0.78353      8.74186        -0.000690     -0.001343      0.000444
      5.26711     -1.72585      9.28890         0.001053      0.000908      0.000985
      2.37141      4.57384      5.67933         0.000323     -0.001318      0.000851
      0.93137      5.12889      3.40772        -0.001350      0.001329      0.000074
      4.40002     -0.07383      6.69932         0.000134     -0.000118     -0.000233
      2.94718      3.29304      7.96170         0.000989      0.000052     -0.000322
      2.66564      1.28030      1.43175        -0.001784      0.002521      0.000085
      0.77933      0.05775      3.13769        -0.001320     -0.000317     -0.000009
      1.07159      2.57673      4.12978        -0.000631      0.000285      0.000262
     -0.37862      2.89241      1.17456         0.003720      0.002036     -0.001696
      6.10733      3.95710      4.18306         0.000806      0.001217      0.000436
      4.85572      4.85499      6.67919        -0.000104      0.001445      0.000241
      5.29058      1.86895      8.55393         0.001444     -0.000719     -0.000826
      4.47357      2.32512      5.79826         0.000630      0.000605     -0.000648
      0.04140     -0.45993      7.91345         0.000547      0.001377      0.000698
      0.14757      6.02288      1.02178        -0.001522     -0.000528      0.001151
      6.84250      0.85086      5.36786        -0.000374     -0.000315     -0.000710
      5.37512      1.25357      2.77986        -0.000083      0.000455     -0.000372
     -0.09200      3.72779      6.49470        -0.000351     -0.001030     -0.000190
      2.44663     -1.81399      8.04429        -0.000046     -0.001002     -0.000301
      0.39680      1.93705      8.12553        -0.000084      0.000113      0.000183
      1.94154      3.63029      1.66466        -0.000769      0.000187     -0.000503
      5.14096      6.31694      1.71297         0.000109     -0.004354      0.001271
      0.75565      4.12463      4.85497         0.000448     -0.002099     -0.000680
      1.13719      0.43652      4.95794        -0.000435     -0.000960      0.001157
      3.81001      1.71630      7.66249         0.000835     -0.000929     -0.001262
      5.38029      2.40607      1.35004        -0.003989      0.000997     -0.000090
      2.49844     -0.31943      2.08371        -0.001077     -0.001115      0.002122
      4.47866      4.23715      4.80366        -0.000373     -0.000175     -0.000891
      0.68460     -2.04237      7.64420         0.000234     -0.000390      0.000851
      4.37324     -1.97720      7.46245         0.000730     -0.001056     -0.003082
      4.87499      0.57134      4.76512         0.000853      0.001885      0.001096
 -----------------------------------------------------------------------------------
    total drift:                               -0.002321      0.004388     -0.004581
```

The levels, in eV, are:

```
on the mesh  k = 0.0000 0.0000 0.5000  highest filled 3.4013  lowest empty 6.2314
on the mesh  k = 0.3333 0.3333 0.5000  highest filled 3.2274  lowest empty 6.2301
```

The gap is 6.2301 − 3.4013 = 2.8288 eV.

Step 2:

```
point 1
DAV:  10    -0.548323092784E+03   -0.82986E-07   -0.60576E-06  3656   0.232E-02
   1 F= -.54832309E+03 E0= -.54832309E+03  d E =-.101165E-10
  in kB      -3.70183    -3.88200    -3.57934     0.14994     0.28303   -32.11158
  largest force 87.6 meV/Å
point 2
DAV:  10    -0.548326944345E+03   -0.76245E-07   -0.53161E-06  3464   0.206E-02
   1 F= -.54832694E+03 E0= -.54832694E+03  d E =-.122888E-14
  in kB      -3.39783    -3.65433    -3.16983     0.23289     0.23431   -32.43607
  largest force 36.8 meV/Å
point 3
DAV:   9    -0.548327433051E+03    0.89945E-07   -0.18394E-06  3072   0.216E-02
   1 F= -.54832743E+03 E0= -.54832743E+03  d E =-.394045E-45
  in kB      -3.12587    -3.22120    -3.10579     0.12748     0.07917   -32.17863
  largest force 11.2 meV/Å
point 4
DAV:   7    -0.548327558119E+03    0.30372E-06   -0.23299E-06  3120   0.159E-02
   1 F= -.54832756E+03 E0= -.54832756E+03  d E =-.488476E-40
  in kB      -3.23150    -3.28272    -3.30437     0.12148     0.02904   -32.10849
  largest force 6.9 meV/Å
```

The last point's cell, positions and forces are:

```
  volume of cell :      514.01
      direct lattice vectors                 reciprocal lattice vectors
     7.378122351 -0.034181281  0.000043599     0.135651713  0.025004478 -0.005725161
    -1.333581037  7.270715234  0.156831504     0.000632738  0.136638269  0.047094237
     1.007377547 -3.285566459  9.519141667    -0.000011046 -0.002251282  0.104275619

 POSITION                                       TOTAL-FORCE (eV/Angst)
 -----------------------------------------------------------------------------------
      2.84603      6.22807      1.91290        -0.000730      0.000498     -0.001427
      3.74553      3.48688      3.73765        -0.000370     -0.000191      0.000825
      5.77459     -1.24059      4.21238        -0.000090     -0.000206     -0.000996
      4.56817      3.91101      1.50029        -0.000625      0.002670     -0.000339
      3.22953      0.38639      4.07153         0.000498     -0.000156      0.000072
      2.26504      1.35325      6.36092         0.000165      0.001022     -0.000313
      7.94436     -2.95721      9.09443         0.002171      0.001692     -0.003606
      1.53625     -1.20235      5.64621         0.000359      0.001208     -0.000800
      3.19334      0.79606      8.84408        -0.001590      0.000536      0.000762
      5.68376     -1.51352      9.27793         0.003014     -0.004569     -0.000293
      2.66230      4.57590      5.82437        -0.000202     -0.001073      0.000179
      1.19595      5.18167      3.55546         0.000170     -0.000321      0.000187
      4.67216     -0.02064      6.72084        -0.000052      0.000356      0.000512
      3.32451      3.31785      8.09927        -0.000450      0.000984     -0.000410
      2.81232      1.35712      1.50308        -0.001205      0.002795     -0.002158
      0.99161      0.09575      3.21754        -0.000113      0.000157      0.000757
      1.32346      2.62699      4.22168        -0.001833      0.002501      0.000269
     -0.34152      2.97915      1.05225         0.000326     -0.000931     -0.001217
      6.35770      4.02224      4.29223         0.000304      0.001163     -0.000175
      5.16743      4.88832      6.79270         0.000213      0.000512     -0.000541
      5.69935      1.88015      8.55673         0.001168      0.001311      0.001177
      4.73618      2.37565      5.85309         0.000834      0.000050      0.000415
      0.43367     -0.38572      7.91381         0.000988      0.000195      0.000467
      0.26551      6.06604      1.14697         0.000253      0.000183      0.000331
      7.07580      0.87518      5.39554         0.001577     -0.000105      0.001101
      5.53687      1.30362      2.75078         0.001494     -0.001811      0.001012
      0.20419      3.72772      6.63124         0.000587      0.000661     -0.000387
      2.78619     -1.81511      8.10007        -0.000365      0.001885      0.000319
      0.84614      1.99107      8.33652         0.001020      0.001595     -0.000792
      2.00474      3.65209      1.77012        -0.002185     -0.000609      0.000863
      5.27169      6.29622      1.93844         0.000362     -0.000035     -0.000209
      1.04197      4.16254      4.99935        -0.003049     -0.002495     -0.001574
      1.41453      0.49905      5.04977         0.001816     -0.001759     -0.001771
      4.18664      1.74410      7.74351         0.003632     -0.001296      0.002182
      5.40609      2.40980      1.28057        -0.005370      0.000728      0.004246
      2.64118     -0.26049      2.11928         0.001993     -0.001956     -0.001719
      4.72369      4.26385      4.91041        -0.001977     -0.002006      0.000290
      1.01674     -1.99257      7.69014        -0.002380     -0.002587      0.001266
      4.71397     -1.91205      7.51749        -0.000742      0.000937     -0.000046
      5.10791      0.63732      4.78114         0.000383     -0.001531      0.001542
 -----------------------------------------------------------------------------------
    total drift:                               -0.006088     -0.002773      0.009111
```

The levels, in eV, are:

```
on the mesh  k = 0.0000 0.0000 0.5000  highest filled 3.4019  lowest empty 6.2214
```

The gap is 6.2214 − 3.4019 = 2.8195 eV.

Step 3:

```
point 1
DAV:  10    -0.547623698972E+03    0.33498E-06   -0.57450E-06  3608   0.234E-02
   1 F= -.54762370E+03 E0= -.54762370E+03  d E =-.126135E-13
  in kB      -3.41362    -4.23196    -3.89447     0.07029     0.41692   -43.74912
  largest force 285.1 meV/Å
point 2
DAV:  12    -0.547646041748E+03   -0.30769E-06   -0.27400E-06  3344   0.157E-02
   1 F= -.54764604E+03 E0= -.54764604E+03  d E =-.199184E-24
  in kB      -3.86530    -3.21777    -4.89489     1.00006    -0.63425   -47.02010
  largest force 229.2 meV/Å
point 3
DAV:   9    -0.547650294281E+03    0.86180E-06   -0.37045E-06  3168   0.248E-02
   1 F= -.54765029E+03 E0= -.54765029E+03  d E =-.907073E-12
  in kB      -3.40910    -3.01106    -3.54570     0.11822     0.03395   -46.94376
  largest force 37.7 meV/Å
point 4
DAV:   9    -0.547650452080E+03    0.56543E-06   -0.43376E-06  3480   0.230E-02
   1 F= -.54765045E+03 E0= -.54765045E+03  d E =-.527253E-11
  in kB      -3.00553    -3.18115    -3.42531     0.07503    -0.00465   -46.86795
  largest force 33.1 meV/Å
point 5
DAV:   7    -0.547650796110E+03   -0.88604E-06   -0.13118E-05  4336   0.265E-02
   1 F= -.54765080E+03 E0= -.54765080E+03  d E =-.418001E-63
  in kB      -3.19608    -3.22522    -3.35453     0.19273    -0.07254   -46.96393
  largest force 10.6 meV/Å
point 6
DAV:   7    -0.547650585342E+03   -0.14373E-05   -0.10016E-05  4088   0.249E-02
   1 F= -.54765059E+03 E0= -.54765059E+03  d E =-.516657E-62
  in kB      -3.24129    -3.22351    -3.35195     0.17781     0.03414   -46.98446
  largest force 17.5 meV/Å
point 7
DAV:   7    -0.547650650207E+03    0.17781E-06   -0.34663E-06  3240   0.214E-02
   1 F= -.54765065E+03 E0= -.54765065E+03  d E =-.135880E-60
  in kB      -3.37521    -3.21812    -3.38621     0.28522    -0.08743   -47.03355
  largest force 25.5 meV/Å
point 8
DAV:   7    -0.547650764391E+03   -0.20099E-06   -0.30604E-06  3256   0.187E-02
   1 F= -.54765076E+03 E0= -.54765076E+03  d E =-.235042E-59
  in kB      -3.33892    -3.31178    -3.24483     0.23761    -0.00018   -47.01161
  largest force 9.7 meV/Å
```

The last point's cell, positions and forces are:

```
  volume of cell :      513.83
      direct lattice vectors                 reciprocal lattice vectors
     7.344096927 -0.045420265 -0.000193159     0.136321087  0.025490806 -0.013050422
    -1.330424142  7.229161746  0.223157071     0.000849006  0.137084572  0.045362634
     1.513410946 -3.183170818  9.591125476    -0.000017008 -0.003189038  0.103207334

 POSITION                                       TOTAL-FORCE (eV/Angst)
 -----------------------------------------------------------------------------------
      2.98174      6.24336      1.97730        -0.002978      0.000805      0.000926
      4.02764      3.53063      3.80815        -0.000127      0.001130      0.005241
      6.00148     -1.18064      4.25822        -0.001905     -0.001492      0.000861
      4.53428      3.90678      1.48773        -0.000598      0.003515      0.000428
      3.44819      0.44988      4.13073        -0.001150      0.000413      0.001387
      2.53550      1.39669      6.46121         0.001211      0.002936      0.000468
      8.28669     -2.91892      9.18324         0.000058      0.002112     -0.001230
      1.86144     -1.16836      5.71652         0.001285      0.000730      0.000164
      3.60126      0.80017      8.95034         0.000143     -0.000042      0.001524
      6.09828     -1.37845      9.29873        -0.000843     -0.001180     -0.006810
      2.97691      4.56920      5.95043        -0.001719     -0.001250     -0.000022
      1.47911      5.20999      3.67868         0.000016     -0.000455      0.000304
      4.95532      0.01733      6.75662        -0.002769      0.000109     -0.000644
      3.70049      3.32559      8.21936         0.001250     -0.000176     -0.000702
      2.98108      1.42758      1.60783        -0.000383      0.001290     -0.000165
      1.19909      0.10666      3.29887         0.000889      0.000320     -0.001652
      1.59785      2.65417      4.30848         0.000490     -0.001769      0.001806
     -0.38641      3.03411      0.97144         0.001789     -0.000762     -0.003004
      6.63249      4.05504      4.39772        -0.000836      0.001927     -0.001101
      5.49915      4.90246      6.90098        -0.000719      0.000895      0.000443
      6.09973      1.88134      8.56567        -0.002057      0.001383     -0.000442
      5.00427      2.40540      5.91523         0.000238      0.001368      0.000391
      0.83640     -0.33280      7.95759        -0.000685     -0.001777     -0.000745
      0.39450      6.08394      1.24821         0.001178      0.001869      0.001106
      7.31490      0.89256      5.44176         0.000350     -0.002315     -0.000022
      5.66714      1.33331      2.74280         0.003500      0.000400     -0.000537
      0.53422      3.71919      6.75366        -0.001087     -0.000491     -0.000846
      3.14340     -1.80886      8.16541        -0.002007     -0.002934     -0.000330
      1.28018      2.02765      8.52919        -0.002102      0.001057     -0.002107
      2.00073      3.65362      1.82804         0.002081     -0.003385     -0.001009
      5.39094      6.27452      2.08751        -0.000193     -0.000410     -0.000266
      1.35494      4.18163      5.12635         0.001425      0.001867      0.001643
      1.69936      0.54543      5.14790        -0.001120      0.000358     -0.001999
      4.56085      1.75500      7.82304         0.000413      0.005220      0.000798
      5.34391      2.39386      1.24576         0.005948     -0.004701      0.005975
      2.77859     -0.22132      2.16641         0.002213     -0.008444     -0.001524
      4.99271      4.27872      5.00578        -0.000938     -0.001598     -0.001276
      1.36621     -1.95606      7.75141        -0.000351      0.003742      0.000380
      5.06807     -1.85900      7.58541        -0.000060      0.001642      0.000314
      5.34559      0.69045      4.80376         0.000148     -0.001907      0.002277
 -----------------------------------------------------------------------------------
    total drift:                                0.004573     -0.000096      0.005914
```

The levels, in eV, are:

```
on the mesh  k = 0.0000 0.0000 0.5000  highest filled 3.4211  lowest empty 6.2492
```

The gap is 6.2492 − 3.4211 = 2.8281 eV.

Step 4:

```
point 1
DAV:  10    -0.546372913289E+03    0.34757E-06   -0.43950E-06  3328   0.215E-02
   1 F= -.54637291E+03 E0= -.54637291E+03  d E =-.466813E-11
  in kB      -6.50213     4.14710     4.74757    -7.77661    -9.57797  -101.81495
  largest force 2067.6 meV/Å
point 2
DAV:  12    -0.546725427494E+03   -0.10729E-05   -0.65934E-06  3768   0.238E-02
   1 F= -.54672543E+03 E0= -.54672543E+03  d E =-.172261E-30
  in kB      -0.98673    -3.96765     0.42610     2.70812     3.64484   -55.29921
  largest force 681.3 meV/Å
point 3
DAV:  11    -0.546753294208E+03   -0.10301E-05   -0.11273E-05  4744   0.237E-02
   1 F= -.54675329E+03 E0= -.54675329E+03  d E =-.127208E-13
  in kB      -5.45635    -4.04154    -5.81525    -0.13647     0.29855   -58.14674
  largest force 179.3 meV/Å
point 4
DAV:  12    -0.546759896048E+03    0.26679E-06   -0.22822E-06  3192   0.195E-02
   1 F= -.54675990E+03 E0= -.54675990E+03  d E =-.180444E-37
  in kB      -3.39404    -3.18877    -7.63950     0.06309    -1.20883   -57.98441
  largest force 263.2 meV/Å
point 5
DAV:  12    -0.546773503364E+03    0.51613E-06   -0.39232E-06  3312   0.222E-02
   1 F= -.54677350E+03 E0= -.54677350E+03  d E =-.541757E-38
  in kB      -3.83144    -3.48869    -5.46723     0.22990    -1.86589   -54.67695
  largest force 309.4 meV/Å
point 6
DAV:  12    -0.546805639057E+03    0.55603E-06   -0.71418E-06  4072   0.252E-02
   1 F= -.54680564E+03 E0= -.54680564E+03  d E =-.262125E-38
  in kB      -3.31892    -4.80318    -4.77625     0.68430    -0.91914   -50.11086
  largest force 347.3 meV/Å
point 7
DAV:  12    -0.546845269044E+03    0.92164E-06   -0.37134E-06  3408   0.230E-02
   1 F= -.54684527E+03 E0= -.54684527E+03  d E =-.149019E-41
  in kB      -5.32247    -6.19787    -4.03023    -0.05054     1.08793   -46.27280
  largest force 374.5 meV/Å
point 8
DAV:  12    -0.546910609537E+03    0.29282E-06   -0.49976E-06  3616   0.230E-02
   1 F= -.54691061E+03 E0= -.54691061E+03  d E =-.377388E-12
  in kB      -4.48503    -7.73425    -6.60027     0.00744     0.62614   -45.17539
  largest force 437.6 meV/Å
point 9
DAV:  12    -0.546952093683E+03   -0.16285E-06   -0.19345E-06  3112   0.176E-02
   1 F= -.54695209E+03 E0= -.54695209E+03  d E =-.235007E-29
  in kB       2.36336    -2.67730    -4.14237    -0.28023    -1.39543   -49.31592
  largest force 502.4 meV/Å
point 10
DAV:  12    -0.546934318762E+03    0.45404E-06   -0.38065E-06  3496   0.170E-02
   1 F= -.54693432E+03 E0= -.54693432E+03  d E =-.602360E-25
  in kB      -8.26150   -10.04968   -12.12304     0.67040     0.09676   -47.70156
  largest force 1122.5 meV/Å
point 11
DAV:  12    -0.546984903642E+03    0.56041E-06   -0.70401E-06  4256   0.198E-02
   1 F= -.54698490E+03 E0= -.54698490E+03  d E =-.295871E-15
  in kB      -2.66053    -4.34941    -5.88530     0.42390    -1.27005   -46.95437
  largest force 338.2 meV/Å
point 12
DAV:  10    -0.547003172510E+03    0.10675E-05   -0.43142E-06  3424   0.211E-02
   1 F= -.54700317E+03 E0= -.54700317E+03  d E =-.132162E-15
  in kB      -3.61216    -4.95021    -4.53402     0.29700     0.48386   -46.45308
  largest force 151.4 meV/Å
point 13
DAV:  11    -0.546991350312E+03    0.52329E-07   -0.43934E-06  3248   0.182E-02
   1 F= -.54699135E+03 E0= -.54699135E+03  d E =-.155107E-26
  in kB      -4.85678    -4.36500    -6.35965    -0.12301     0.48106   -48.15730
  largest force 459.0 meV/Å
point 14
DAV:  11    -0.547011158474E+03   -0.51149E-06   -0.29496E-06  3152   0.200E-02
   1 F= -.54701116E+03 E0= -.54701116E+03  d E =-.355092E-17
  in kB      -3.39133    -3.31343    -3.99472     0.42572    -0.72195   -47.73449
  largest force 84.0 meV/Å
point 15
DAV:  10    -0.547013180281E+03   -0.29860E-06   -0.41447E-06  3344   0.198E-02
   1 F= -.54701318E+03 E0= -.54701318E+03  d E =-.475830E-18
  in kB      -3.45510    -3.33920    -2.88482     0.28633     0.27265   -46.88481
  largest force 75.4 meV/Å
point 16
DAV:   9    -0.547012702683E+03   -0.33880E-07   -0.14623E-05  4952   0.294E-02
   1 F= -.54701270E+03 E0= -.54701270E+03  d E =-.163215E-12
  in kB      -3.24521    -2.85176    -4.39183     0.74572    -0.31097   -47.79916
  largest force 85.5 meV/Å
point 17
DAV:   9    -0.547014352839E+03    0.18577E-06   -0.79434E-06  3832   0.292E-02
   1 F= -.54701435E+03 E0= -.54701435E+03  d E =-.219767E-17
  in kB      -3.33415    -3.24544    -3.18685     0.55572    -0.05366   -47.16408
  largest force 36.5 meV/Å
point 18
DAV:   9    -0.547015163081E+03   -0.50099E-07   -0.20774E-06  3120   0.238E-02
   1 F= -.54701516E+03 E0= -.54701516E+03  d E =-.163308E-15
  in kB      -3.29283    -3.39166    -3.36770     0.39759    -0.22863   -47.18231
  largest force 24.3 meV/Å
```

The last point's cell, positions and forces are:

```
  volume of cell :      504.99
      direct lattice vectors                 reciprocal lattice vectors
     7.376021184  0.031638449  0.000213458     0.135472562  0.023891839 -0.020545572
    -1.248555071  7.212528774  0.154564752    -0.000591277  0.137526412  0.047543532
     2.000505025 -3.246438062  9.415662092     0.000006635 -0.002258135  0.105426025

 POSITION                                       TOTAL-FORCE (eV/Angst)
 -----------------------------------------------------------------------------------
      3.29251      6.48043      1.63101        -0.009480     -0.003780      0.004860
      4.78115      3.46004      3.51673         0.001555      0.000872      0.012887
      6.39863     -1.18964      4.16194        -0.001622      0.007898      0.002194
      3.72176      3.86251      1.41982        -0.017794     -0.007785     -0.010880
      3.77526      0.39216      4.00428         0.002288      0.000721     -0.002144
      2.95693      1.36367      6.33285         0.002630      0.002703      0.005612
      8.88016     -2.99864      8.99300         0.004828      0.008357     -0.004538
      2.30745     -1.22637      5.63517        -0.000075     -0.004163      0.001351
      3.93258      0.82016      8.78451         0.000425     -0.000310     -0.001687
      6.60417     -1.36287      9.21315         0.008461     -0.001372      0.000342
      3.54174      4.54690      5.72756         0.010109      0.003571      0.002860
      1.99521      5.13347      3.43350         0.003486      0.000881      0.001771
      5.37286      0.02422      6.60025        -0.000891      0.000270      0.000639
      4.16937      3.36347      8.03069        -0.000669      0.004143     -0.000458
      2.93637      1.40754      1.61602         0.001412     -0.003454     -0.006921
      1.44169     -0.02106      3.29325        -0.000261     -0.000132     -0.003151
      2.06910      2.59772      4.17206         0.001821      0.002301     -0.000622
      6.32829      3.67684      1.10174        -0.009999     -0.001267     -0.001188
      7.21667      4.11237      4.26288         0.004901     -0.003107      0.001966
      6.05797      4.89685      6.70858        -0.000570      0.000683      0.004144
      6.47342      1.83636      8.43904        -0.000654      0.002458     -0.001555
      5.43002      2.43650      5.75136        -0.000329      0.001278     -0.005740
      8.63496     -0.38873      7.92804         0.005710     -0.017486     -0.003358
      0.62859      5.97017      1.13075         0.001802     -0.000275      0.000786
      7.72160      0.93262      5.38433        -0.001203     -0.000218     -0.001835
      5.91853      1.37825      2.61762        -0.001325     -0.003521      0.007190
      1.10501      3.67885      6.56097         0.002874      0.004488      0.002676
      3.63362     -1.75221      8.06411        -0.010794     -0.001384     -0.001521
      1.61463      1.95621      8.30305        -0.000101      0.003290      0.000229
      1.34624      3.28742      1.72957         0.005920      0.006345      0.006500
      5.61337      6.19130      1.91606         0.008867      0.013786     -0.001529
      1.93464      4.17041      4.94306        -0.021431     -0.009590     -0.006433
      2.06706      0.49942      5.04815        -0.000471      0.003458     -0.000856
      4.93882      1.74268      7.68205        -0.008302     -0.006345     -0.002628
      4.92134      2.62669      1.42158         0.015896      0.006030     -0.003730
      2.97069     -0.31195      2.05479         0.005786      0.000070     -0.002370
      5.57119      4.27549      4.84354        -0.004492     -0.013132     -0.001626
      1.88006     -1.99940      7.62954        -0.006170      0.003905      0.003483
      5.56640     -1.82185      7.48436         0.006251     -0.001204      0.003363
      5.71427      0.72323      4.62208         0.001611      0.001021      0.001920
 -----------------------------------------------------------------------------------
    total drift:                               -0.008843     -0.006882      0.002660
```

The levels, in eV, are:

```
on the mesh  k = 0.0000 0.0000 0.5000  highest filled 3.5925  lowest empty 6.3647
on the mesh  k = 0.3333 0.3333 0.5000  highest filled 3.4857  lowest empty 6.3447
```

The gap is 6.3447 − 3.5925 = 2.7522 eV.

Step 5:

```
point 1
DAV:  10    -0.545741844279E+03   -0.61503E-06   -0.70468E-06  3704   0.247E-02
   1 F= -.54574184E+03 E0= -.54574184E+03  d E =-.359772E-51
  in kB      -0.78147     1.25949     2.85804    -5.49770    -7.66740  -103.92388
  largest force 2170.7 meV/Å
point 2
DAV:  12    -0.546081044109E+03   -0.77135E-06   -0.10849E-05  4624   0.248E-02
   1 F= -.54608104E+03 E0= -.54608104E+03  d E =-.193055E-22
  in kB      -2.67364    -3.90829    -0.64539     2.16687     3.42849   -57.32778
  largest force 563.4 meV/Å
point 3
DAV:  11    -0.546100360236E+03   -0.37619E-06   -0.38195E-06  3280   0.191E-02
   1 F= -.54610036E+03 E0= -.54610036E+03  d E =-.184419E-58
  in kB      -4.55949    -4.00077    -3.93054     0.19304     0.22773   -62.28759
  largest force 140.8 meV/Å
point 4
DAV:  11    -0.546106975682E+03   -0.45039E-06   -0.41790E-06  3448   0.169E-02
   1 F= -.54610698E+03 E0= -.54610698E+03  d E =-.145626E-15
  in kB      -4.00420    -3.46270    -4.46439    -0.42342    -0.28785   -61.45084
  largest force 139.9 meV/Å
point 5
DAV:  12    -0.546121522587E+03   -0.28161E-06   -0.26274E-06  3208   0.175E-02
   1 F= -.54612152E+03 E0= -.54612152E+03  d E =-.368300E-12
  in kB      -2.31515    -2.39588    -3.66408     0.08368    -0.12405   -57.01492
  largest force 138.2 meV/Å
point 6
DAV:  12    -0.546150062139E+03   -0.61073E-06   -0.40775E-06  3392   0.202E-02
   1 F= -.54615006E+03 E0= -.54615006E+03  d E =-.108841E-13
  in kB      -0.30680    -1.43249    -1.88700     1.05922     0.40665   -49.87062
  largest force 294.0 meV/Å
point 7
DAV:  11    -0.546198986170E+03   -0.96610E-06   -0.12122E-05  5016   0.232E-02
   1 F= -.54619899E+03 E0= -.54619899E+03  d E =-.112518E-53
  in kB       0.64155    -2.56775     0.83128     2.31183     1.18567   -44.13640
  largest force 525.4 meV/Å
point 8
DAV:  11    -0.546273434839E+03   -0.55091E-06   -0.76293E-06  4112   0.209E-02
   1 F= -.54627343E+03 E0= -.54627343E+03  d E =-.107457E-50
  in kB       0.00155    -2.85032     0.03922     2.86851     1.99853   -39.95040
  largest force 464.9 meV/Å
point 9
DAV:  11    -0.546358370838E+03   -0.38567E-06   -0.76455E-06  4232   0.217E-02
   1 F= -.54635837E+03 E0= -.54635837E+03  d E =-.257619E-48
  in kB      -3.74256    -4.33056    -1.59769     2.46730     1.81015   -38.01233
  largest force 296.2 meV/Å
point 10
DAV:  11    -0.546455553264E+03   -0.46139E-06   -0.11313E-05  4912   0.230E-02
   1 F= -.54645555E+03 E0= -.54645555E+03  d E =-.125179E-46
  in kB      -8.21797    -5.39141    -4.42077     0.96260     0.61759   -37.91411
  largest force 489.2 meV/Å
point 11
DAV:  11    -0.546535555964E+03   -0.47051E-06   -0.85863E-06  4456   0.223E-02
   1 F= -.54653556E+03 E0= -.54653556E+03  d E =-.179121E-46
  in kB     -11.81428    -8.10919    -6.55490     1.18892     0.36812   -35.09318
  largest force 662.7 meV/Å
point 12
DAV:  11    -0.546652906573E+03   -0.13923E-05   -0.11895E-05  4664   0.255E-02
   1 F= -.54665291E+03 E0= -.54665291E+03  d E =-.335850E-53
  in kB      -6.81953    -4.46865    -6.99225    -0.73382    -2.48282   -35.99075
  largest force 844.7 meV/Å
point 13
DAV:  12    -0.546791897890E+03   -0.25821E-06   -0.25328E-06  3144   0.185E-02
   1 F= -.54679190E+03 E0= -.54679190E+03  d E =-.111704E-11
  in kB     -11.39677    -7.39103    -8.15127    -1.19671    -2.33571   -31.90208
  largest force 610.0 meV/Å
point 14
DAV:  12    -0.546951936231E+03   -0.77077E-06   -0.78668E-06  3664   0.254E-02
   1 F= -.54695194E+03 E0= -.54695194E+03  d E =-.172720E-64
  in kB      -6.05998    -8.70957     1.05386     0.44137     1.80654   -25.36938
  largest force 579.5 meV/Å
point 15
DAV:  12    -0.546984391802E+03   -0.53353E-06   -0.66411E-06  3568   0.209E-02
   1 F= -.54698439E+03 E0= -.54698439E+03  d E =-.759393E-13
  in kB     -18.14181   -18.42732   -15.90901    -1.05902    -2.81552   -20.29377
  largest force 1560.4 meV/Å
point 16
DAV:  12    -0.547034780693E+03    0.35760E-06   -0.16175E-06  3112   0.161E-02
   1 F= -.54703478E+03 E0= -.54703478E+03  d E =-.277157E-17
  in kB      -1.48347    -0.17910    -4.50537    -2.01120    -4.38736   -19.30655
  largest force 1353.2 meV/Å
point 17
DAV:  12    -0.546971406347E+03   -0.12800E-06   -0.19312E-06  3152   0.167E-02
   1 F= -.54697141E+03 E0= -.54697141E+03  d E =-.102583E-15
  in kB       2.23250    -0.82104     5.08235     0.44604     9.43719   -24.80453
  largest force 3858.1 meV/Å
point 18
DAV:  12    -0.547151524336E+03   -0.29031E-06   -0.40262E-06  3504   0.203E-02
   1 F= -.54715152E+03 E0= -.54715152E+03  d E =-.420867E-13
  in kB      -2.38611    -3.86082    -5.81657     0.13187     0.65546   -19.03145
  largest force 546.1 meV/Å
```

The last point's cell, positions and forces are:

```
  volume of cell :      508.21
      direct lattice vectors                 reciprocal lattice vectors
     7.316026091  0.214606127  0.001149930     0.136062398  0.021415053 -0.027699891
    -1.051017679  7.134011452  0.352753961    -0.004038921  0.137459085  0.042863686
     2.401542589 -2.907069516  9.548939861     0.000132819 -0.005080550  0.103143546

 POSITION                                       TOTAL-FORCE (eV/Angst)
 -----------------------------------------------------------------------------------
      4.15293      0.06460      1.41407         0.397420      0.037764      0.091200
      5.34831      3.99522      3.70154        -0.056846     -0.033732      0.004254
      6.96055     -0.76458      4.24342         0.014271     -0.014253     -0.011791
      3.67113      3.11801      1.98463         0.143434     -0.306772      0.006035
      4.34149      0.73017      4.41140        -0.048978     -0.042838      0.042876
      3.40874      1.48453      6.77532        -0.033229      0.069847     -0.107293
      9.20809     -2.48761      9.06663        -0.014112      0.014009      0.105849
      2.57449     -0.91789      5.57174        -0.003296      0.044510      0.017430
      4.41871      1.10456      9.20547         0.026100      0.063338     -0.024190
      6.79753     -1.04798      9.27878        -0.038622      0.165066     -0.273207
      4.12872      5.02096      5.93350        -0.028865     -0.014724      0.003773
      2.49384      5.34182      3.58578        -0.021305      0.023466     -0.033285
      5.93854      0.43944      6.90038        -0.044413      0.007130     -0.032649
      4.44857      3.59479      8.28122         0.056170      0.028593      0.020810
      1.77369      1.20967      0.82653        -0.111782     -0.241630     -0.167991
      1.96546      0.58533      3.32627         0.060444     -0.033238     -0.049700
      2.84626      2.88194      4.55955        -0.015639     -0.026041     -0.028594
      6.14841      3.61968      0.99215         0.056401     -0.006803      0.062339
      0.51236      4.05922      4.55144        -0.020607      0.031090     -0.042281
      6.54676      5.13964      7.01150         0.002903      0.014502      0.043010
      6.80517      2.31534      8.90062         0.048827     -0.077730     -0.081006
      5.84945      2.79085      5.97462        -0.011686     -0.011058      0.033558
      8.75624      0.06107      7.89975         0.058877      0.015255      0.014277
      0.38731      5.59689      1.62458        -0.113967     -0.301902     -0.119682
      0.91225      1.30203      5.41411        -0.046458     -0.041831      0.070565
      6.20830      1.46856      2.63661        -0.050015      0.015624      0.011994
      1.75485      3.94589      6.82399        -0.039213      0.028166      0.002596
      3.89658     -1.20136      7.90567        -0.048584     -0.080360      0.019645
      1.99143      2.15614      8.65689         0.012376      0.018938     -0.052448
      1.16190      3.16357      2.21525        -0.022541     -0.043939     -0.072981
      5.07954      5.91429      2.13902        -0.017366      0.005512      0.051972
      2.54535      4.50354      5.15563        -0.028383      0.049250     -0.009827
      2.71513      0.88663      5.27659        -0.014068     -0.050789      0.075928
      5.34439      1.99501      8.03624        -0.029659     -0.011495      0.016168
      5.04078      2.28695      1.35801         0.043101      0.048185      0.255468
      2.41145     -0.09509      1.75128        -0.126249      0.455335      0.273720
      6.17939      4.56603      5.10899        -0.009766      0.110418      0.044971
      2.17705     -1.69858      7.64948        -0.016703     -0.006369      0.004073
      5.83594     -1.53342      7.55909         0.003971      0.004145     -0.025973
      6.28631      1.05200      4.89149         0.088056      0.095361     -0.139615
 -----------------------------------------------------------------------------------
    total drift:                               -0.007624     -0.002653      0.003030
```

The levels, in eV, are:

```
on the mesh  k = 0.0000 0.0000 0.0000  highest filled 3.5276  lowest empty 6.3935
on the mesh  k = 0.0000 0.0000 0.5000  highest filled 3.5159  lowest empty 6.3770
```

The gap is 6.3770 − 3.5276 = 2.8494 eV.

The table follows the longest of each kind of bond that the unstrained crystal has, which are the contacts within 1.2 times an atom's nearest distance and under 1 Å longer than the sum of the covalent radii, or else under 1.1 times that sum, counting only a cation's distances to anions. Together, the steps are:

| strain (%) | stress (GPa) | energy (meV/atom) | volume (Å³/atom) | space group | gap on the mesh (eV) | longest Mo–O (Å) | longest Sn–O (Å) | longest Sr–O (Å) |
| --- | --- | --- | --- | --- | --- | --- | --- | --- |
| 0.00 | -0.003 | 0.00 | 12.850 | P1 | 2.810 | 2.322 | 2.143 | 2.930 |
| 5.33 | 1.670 | 3.59 | 12.851 | P1 | 2.829 | 2.326 | 2.158 | 2.948 |
| 10.64 | 3.211 | 13.98 | 12.850 | P1 | 2.820 | 2.399 | 2.180 | 3.167 |
| 15.97 | 4.701 | 30.90 | 12.846 | P1 | 2.828 | 2.467 | 2.183 | 3.435 |
| 21.56 | 4.718 | 46.79 | 12.625 | P1 | 2.752 | 2.427 | 2.229 | 3.876 |
| 26.75 | 1.903 | 43.38 | 12.705 | P1 | 2.849 | 3.389 | 2.294 | 4.520 |

At step 5 the atoms were still moving when the relaxation stopped, with a force of 546 meV/Å, so that row is no relaxed state. In the relaxed steps the other five stresses stay within 0.028 GPa of the unstrained cell's. The first step's rise in stress over its strain is 31.4 GPa, where the elastic tensor, calculated separately, gives 31.8 for a very small one. The work of a step is the mean of stress times volume at its two ends, times its logarithmic strain, summed over the components. Up to step 4 that comes to 51.0 meV per atom, against a rise in energy of 46.8.

The stress was at its highest in the last relaxed step, and the next step did not settle, so that stress, 4.72 GPa at a strain of 21.6%, is only a lower bound on this path's strength. By the last relaxed step a new bond has formed, Sr–O, from 4.04 Å at rest to 2.74, so the structure is rearranging and not only stretching. A contact that was no bond at rest counts as a new one once it comes from beyond 1.25 to within 1.15 times its atom's nearest distance at rest, or from beyond 1.5 to within 1.2, if it is then under 1 Å longer than the sum of the covalent radii.

### All the loads

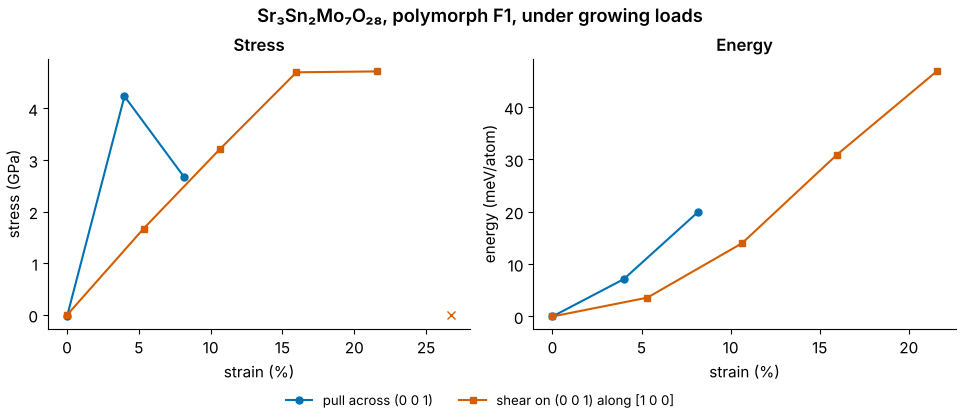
The stress (left) and the energy (right) of polymorph F1 along each load, with the other strains and the atoms relaxed at every step. A curve's peak, which lies near its highest point, is its ideal strength. A curve that ends without a peak gives only a lower bound on its strength. A cross at zero stress marks the strain of a further step, which isn't drawn since its atoms didn't settle.

In the shear on (0 0 1) along [1 0 0], step 4 stopped short of the limits, with a force of 24 meV/Å. In the shear on (0 0 1) along [1 0 0], the atoms were still moving when the last step stopped, with a force of 546 meV/Å. By then one Sr–O contact had come from 4.01 Å at rest to a bond's 2.49, so the structure may have been changing into another. These strengths are for a perfect crystal at 0 K, with its symmetry kept, and along these loads alone. The weakest direction may be another, and vibrations and flaws would lower them all. Their ranges come from the steps' size alone, and leave out the k-mesh and the functional's error.
